# Simulated properties of Nb2V6SnO21, polymorph S2585

The nominal charges in Nb2V6SnO21 are Nb +5, V +5, Sn +2 and O -2. A structure search gave the polymorphs and their orderings their names. “The learned potential” is the interatomic potential of that search. These logs supplement a report on the compound, whose other calculations supply the inputs that aren't derived here.

S2585, an ordered state, as relaxed in r²SCAN+rVV10 with no U, in fractional coordinates:
P-1; a 8.212, b 10.108, c 10.366, α 81.9, β 71.6, γ 67.1
Nb 2i 0.362 0.494 0.160
Nb 2i 0.368 0.814 0.491
V 2i 0.337 0.835 0.001
V 2i 0.688 0.498 0.334
V 2i 0.071 0.995 0.274
V 2i 0.934 0.331 0.053
V 2i 0.330 0.168 0.319
V 2i 0.065 0.320 0.609
Sn 2i 0.642 0.853 0.191
O 2i 0.118 0.918 0.113
O 2i 0.895 0.421 0.200
O 2i 0.175 0.112 0.243
O 2i 0.825 0.216 0.094
O 2i 0.439 0.638 0.017
O 2i 0.566 0.697 0.315
O 2i 0.327 0.313 0.209
O 2i 0.610 0.065 0.147
O 2i 0.171 0.868 0.374
O 2i 0.835 0.451 0.944
O 2i 0.834 0.755 0.027
O 2i 0.173 0.603 0.306
O 2i 0.542 0.469 0.239
O 2i 0.457 0.868 0.089
O 2i 0.118 0.240 0.456
O 2i 0.157 0.444 0.586
O 2i 0.434 0.966 0.361
O 2i 0.346 0.626 0.535
O 2i 0.160 0.188 0.713
O 2i 0.840 0.078 0.370
O 2i 0.532 0.797 0.581
Nb has 6 O at 1.81–2.21 Å; V has 4 or 5 O at 1.65–2.12 Å, not counting any longer bonds; Sn has 6 O at 1.98–2.11 Å.
By those neighbours, the Nb polyhedra share edges with one another and form isolated groups; the V polyhedra share corners with one another and form chains; no two Sn share an anion. All the bonds between cations and anions together form a three-dimensional network.

A calculation below may use another cell or other axes, or relax the structure again.

## Thermal expansion and heat capacity of polymorph S2585

The phonons here are calculated in the learned interatomic potential that was used for the structure search.

A harmonic crystal doesn't expand. A real one does because its frequencies change with strain, so that straining it can lower the phonons' free energy at the cost of some elastic energy. Two routes are taken. The first expands to first order about the static structure, which gives every direction. The second finds the least of the free energy over several volumes, which also gives the bulk modulus against temperature, but it keeps the static shape of the cell at each volume. Neither includes the change of frequency that the phonons' own amplitudes bring.

### Polymorph S2585

The structure (P-1, 60 atoms) was taken from DFT and relaxed again in the learned potential, since phonons need a structure at rest in the forces that are used. Its volume went from 12.528 to 12.648 Å³ per atom, a change of 1.0%, and the furthest that an atom moved within the cell was 0.072 Å. The conventional cell is then a = 8.289, b = 10.119 and c = 10.426 Å, with α = 81.6°, β = 70.9° and γ = 66.7°.

The force constants come from moving each of the 60 atoms of the primitive cell by ±0.02 Å along three axes, in a supercell of 3180 atoms whose shortest repeat is 36.2 Å. On a mesh of 8×6×6 wave vectors, which avoids Γ, the frequencies reach 30.43 THz and average 12.17 THz. The lowest is 0.26 THz, so none is imaginary.

The mesh's modes are spread as follows, per atom of the crystal. Each mode is divided among the elements by their shares of its kinetic energy.

| Frequency (THz) | All | O | V | Nb | Sn |
| --- | --- | --- | --- | --- | --- |
| 0.00 to 1.01 | 0.0052 | 0.0019 | 0.0017 | 0.0010 | 0.0007 |
| 1.01 to 2.03 | 0.0561 | 0.0216 | 0.0163 | 0.0091 | 0.0091 |
| 2.03 to 3.04 | 0.1376 | 0.0612 | 0.0398 | 0.0207 | 0.0160 |
| 3.04 to 4.06 | 0.1837 | 0.0977 | 0.0475 | 0.0247 | 0.0137 |
| 4.06 to 5.07 | 0.2059 | 0.1215 | 0.0499 | 0.0221 | 0.0124 |
| 5.07 to 6.09 | 0.1817 | 0.1140 | 0.0378 | 0.0184 | 0.0114 |
| 6.09 to 7.10 | 0.1878 | 0.1188 | 0.0378 | 0.0197 | 0.0115 |
| 7.10 to 8.12 | 0.1508 | 0.1011 | 0.0277 | 0.0164 | 0.0056 |
| 8.12 to 9.13 | 0.1870 | 0.1415 | 0.0316 | 0.0110 | 0.0030 |
| 9.13 to 10.14 | 0.1933 | 0.1498 | 0.0315 | 0.0101 | 0.0019 |
| 10.14 to 11.16 | 0.1566 | 0.1209 | 0.0281 | 0.0063 | 0.0013 |
| 11.16 to 12.17 | 0.1653 | 0.1300 | 0.0277 | 0.0057 | 0.0018 |
| 12.17 to 13.19 | 0.1971 | 0.1511 | 0.0317 | 0.0101 | 0.0042 |
| 13.19 to 14.20 | 0.1225 | 0.0867 | 0.0232 | 0.0078 | 0.0047 |
| 14.20 to 15.22 | 0.0692 | 0.0512 | 0.0118 | 0.0051 | 0.0011 |
| 15.22 to 16.23 | 0.0480 | 0.0332 | 0.0132 | 0.0014 | 0.0003 |
| 16.23 to 17.25 | 0.0531 | 0.0364 | 0.0157 | 0.0007 | 0.0002 |
| 17.25 to 18.26 | 0.0356 | 0.0244 | 0.0106 | 0.0006 | 0.0001 |
| 18.26 to 19.27 | 0.0450 | 0.0346 | 0.0100 | 0.0003 | 0.0001 |
| 19.27 to 20.29 | 0.0427 | 0.0321 | 0.0102 | 0.0004 | 0.0000 |
| 20.29 to 21.30 | 0.0442 | 0.0347 | 0.0088 | 0.0006 | 0.0001 |
| 21.30 to 22.32 | 0.0569 | 0.0448 | 0.0106 | 0.0015 | 0.0001 |
| 22.32 to 23.33 | 0.0503 | 0.0390 | 0.0102 | 0.0011 | 0.0001 |
| 23.33 to 24.35 | 0.0634 | 0.0491 | 0.0131 | 0.0012 | 0.0001 |
| 24.35 to 25.36 | 0.0492 | 0.0382 | 0.0104 | 0.0005 | 0.0001 |
| 25.36 to 26.38 | 0.0332 | 0.0264 | 0.0066 | 0.0002 | 0.0000 |
| 26.38 to 27.39 | 0.0431 | 0.0370 | 0.0055 | 0.0005 | 0.0001 |
| 27.39 to 28.40 | 0.0722 | 0.0627 | 0.0086 | 0.0007 | 0.0001 |
| 28.40 to 29.42 | 0.1042 | 0.0884 | 0.0147 | 0.0009 | 0.0001 |
| 29.42 to 30.43 | 0.0588 | 0.0500 | 0.0080 | 0.0008 | 0.0001 |

#### Heat capacity and entropy

With x = hν/kT, a mode adds k·x²eˣ/(eˣ − 1)² to the heat capacity, k[x/(eˣ − 1) − ln(1 − e⁻ˣ)] to the entropy, and hν/2 + kT ln(1 − e⁻ˣ) to the free energy. These are averaged over the mesh, and given per atom. The mean square frequency is 210.20 THz², which corresponds to a Debye temperature of (h/k)·√(5⟨ν²⟩/3) = 898 K.

| T (K) | Free energy (meV) | Energy (meV) | Entropy (k) | Cv (k) | Cv (J/(g K)) |
| --- | --- | --- | --- | --- | --- |
| 0 | 75.51 | 75.51 | 0.0000 | 0.0000 | 0.0000 |
| 30 | 75.48 | 75.59 | 0.0395 | 0.1086 | 0.0286 |
| 40 | 75.43 | 75.72 | 0.0834 | 0.2043 | 0.0539 |
| 50 | 75.34 | 75.94 | 0.1405 | 0.3125 | 0.0824 |
| 75 | 74.85 | 76.92 | 0.3213 | 0.6002 | 0.1582 |
| 100 | 73.93 | 78.52 | 0.5328 | 0.8801 | 0.2320 |
| 125 | 72.54 | 80.70 | 0.7570 | 1.1329 | 0.2987 |
| 150 | 70.67 | 83.38 | 0.9835 | 1.3533 | 0.3568 |
| 200 | 65.47 | 90.01 | 1.4237 | 1.7070 | 0.4500 |
| 250 | 58.44 | 97.96 | 1.8345 | 1.9716 | 0.5198 |
| 300 | 49.71 | 106.91 | 2.2125 | 2.1718 | 0.5726 |
| 350 | 39.42 | 116.61 | 2.5592 | 2.3247 | 0.6129 |
| 400 | 27.70 | 126.89 | 2.8777 | 2.4426 | 0.6439 |
| 450 | 14.66 | 137.62 | 3.1709 | 2.5343 | 0.6681 |
| 500 | 0.41 | 148.70 | 3.4418 | 2.6065 | 0.6871 |
| 600 | −31.39 | 171.64 | 3.9269 | 2.7103 | 0.7145 |
| 700 | −67.10 | 195.31 | 4.3502 | 2.7791 | 0.7327 |
| 800 | −106.23 | 219.48 | 4.7246 | 2.8266 | 0.7452 |
| 900 | −148.41 | 243.99 | 5.0596 | 2.8606 | 0.7541 |
| 1000 | −193.33 | 268.75 | 5.3623 | 2.8856 | 0.7607 |

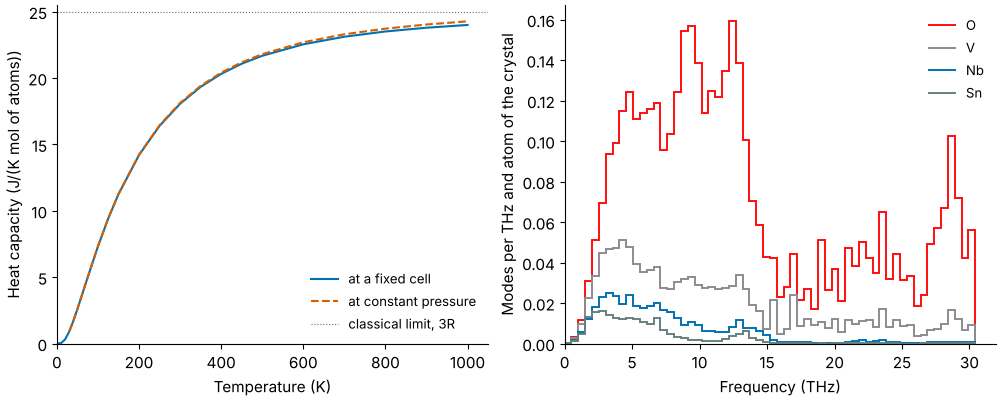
The lattice's heat capacity in S2585 (left), and the density of the phonons from which it comes, divided among the elements by their shares of each mode's kinetic energy (right).

#### Stiffness

The cell was strained by ±0.6% in each of the six Voigt directions, with shears as engineering strains, and its atoms were relaxed each time. x, y and z are the Cartesian axes in which the conventional cell's unit vectors are a = (1.000, 0.000, 0.006), b = (0.395, 0.919, 0.002), c = (0.322, 0.019, 0.947). Stresses are in GPa, and positive in tension.

| Strain | xx | yy | zz | yz | xz | xy | Energy (meV/atom) | Largest shift (Å) |
| --- | --- | --- | --- | --- | --- | --- | --- | --- |
| +xx | 0.479 | 0.287 | 0.235 | 0.056 | −0.173 | −0.007 | 0.116 | 0.026 |
| −xx | −0.484 | −0.293 | −0.246 | −0.057 | 0.175 | 0.006 | 0.117 | 0.026 |
| +yy | 0.285 | 1.080 | 0.556 | 0.060 | −0.230 | 0.081 | 0.259 | 0.017 |
| −yy | −0.296 | −1.090 | −0.568 | −0.056 | 0.233 | −0.083 | 0.260 | 0.018 |
| +zz | 0.231 | 0.549 | 0.841 | −0.050 | −0.149 | 0.018 | 0.205 | 0.021 |
| −zz | −0.249 | −0.575 | −0.893 | 0.041 | 0.156 | −0.010 | 0.212 | 0.018 |
| +yz | 0.055 | 0.055 | −0.044 | 0.278 | 0.061 | −0.045 | 0.068 | 0.012 |
| −yz | −0.059 | −0.061 | 0.044 | −0.279 | −0.059 | 0.045 | 0.068 | 0.012 |
| +xz | −0.176 | −0.232 | −0.155 | 0.058 | 0.241 | 0.024 | 0.060 | 0.015 |
| −xz | 0.172 | 0.231 | 0.154 | −0.061 | −0.244 | −0.023 | 0.060 | 0.015 |
| +xy | −0.006 | 0.081 | 0.014 | −0.045 | 0.024 | 0.279 | 0.068 | 0.008 |
| −xy | 0.006 | −0.084 | −0.013 | 0.045 | −0.023 | −0.280 | 0.069 | 0.008 |

Each column of the stiffness is the difference between two such stresses over 0.012. So C₁₁ = (0.479 − (−0.484))/0.012 = 80.2 GPa. Making the matrix symmetric and giving it the relaxed structure's symmetry changes no entry by more than 0.2 GPa.

| C (GPa) | xx | yy | zz | yz | xz | xy |
| --- | --- | --- | --- | --- | --- | --- |
| xx | 80.2 | 48.4 | 40.1 | 9.5 | −29.0 | −1.1 |
| yy | 48.4 | 180.8 | 93.6 | 9.7 | −38.6 | 13.7 |
| zz | 40.1 | 93.6 | 144.5 | −7.4 | −25.6 | 2.3 |
| yz | 9.5 | 9.7 | −7.4 | 46.5 | 9.9 | −7.5 |
| xz | −29.0 | −38.6 | −25.6 | 9.9 | 40.4 | 3.9 |
| xy | −1.1 | 13.7 | 2.3 | −7.5 | 3.9 | 46.6 |

Its least eigenvalue is 14.3 GPa, so it resists every strain. Its inverse is the compliance S, and one over the sum of S's upper left nine entries is the static bulk modulus under even pressure, 40.9 GPa.

#### Grüneisen parameters

The force constants were calculated again in each of the twelve strained cells. A mode with eigenvector e and angular frequency ω then has γᵢ = −⟨e|∂D/∂εᵢ|e⟩/(2ω²) = −∂ln ω/∂εᵢ, where D is the dynamical matrix, and its volume parameter is the mean of γ along x, y and z. The optical modes at Γ are these. Modes within 0.005 THz share their mean. No separate long-range electric term is added to the phonons, so the splitting of longitudinal from transverse optical modes is missing at Γ and rough near it.

| Mode | THz | Mostly | γ xx | γ yy | γ zz | γ volume |
| --- | --- | --- | --- | --- | --- | --- |
| 4 | 1.83 | O 39% | 0.91 | 0.23 | 0.09 | 0.41 |
| 5 | 2.00 | O 50% | 0.72 | 0.71 | −0.78 | 0.22 |
| 6 | 2.35 | O 39% | −0.24 | −0.71 | −1.60 | −0.85 |
| 7 | 2.37 | O 52% | −1.64 | −0.52 | −0.37 | −0.84 |
| 8 | 2.54 | O 44% | 1.43 | 1.19 | 5.83 | 2.82 |
| 9 | 2.64 | O 36% | 0.99 | −0.73 | −1.42 | −0.39 |
| 10 | 2.71 | O 44% | 0.90 | −1.39 | 1.77 | 0.43 |
| 11 | 2.92 | O 60% | 0.65 | −1.13 | −0.86 | −0.45 |
| 12 | 3.00 | O 58% | 1.07 | −0.16 | −0.13 | 0.26 |
| 13 | 3.03 | O 41% | 1.09 | −0.80 | −0.36 | −0.02 |
| 14 | 3.04 | O 57% | 1.09 | −0.80 | −0.36 | −0.02 |
| 15 | 3.17 | O 30% | 0.00 | −0.57 | −0.94 | −0.50 |
| 16 | 3.21 | O 49% | 2.91 | −1.10 | 0.99 | 0.93 |
| 17 | 3.44 | O 69% | 2.94 | −1.77 | −0.34 | 0.28 |
| 18 | 3.55 | O 71% | 0.12 | −1.83 | 1.15 | −0.18 |
| 19 | 3.68 | O 43% | 0.35 | 0.64 | 0.05 | 0.35 |
| 20 | 3.86 | O 65% | 0.82 | −1.38 | −0.97 | −0.51 |
| 21 | 3.87 | O 65% | 0.82 | −1.38 | −0.97 | −0.51 |
| 22 | 3.99 | O 50% | 0.76 | 1.02 | 0.76 | 0.85 |
| 23 | 4.08 | O 50% | 0.83 | 0.89 | 0.73 | 0.82 |
| 24 | 4.15 | O 46% | 0.97 | −0.66 | 0.24 | 0.18 |
| 25 | 4.31 | O 48% | 0.22 | 0.31 | 1.36 | 0.63 |
| 26 | 4.37 | O 58% | 0.20 | −0.54 | 0.77 | 0.14 |
| 27 | 4.51 | O 62% | 0.27 | 0.11 | 1.33 | 0.57 |
| 28 | 4.51 | O 50% | 0.27 | 0.11 | 1.33 | 0.57 |
| 29 | 4.58 | O 53% | 1.06 | −0.44 | 0.46 | 0.36 |
| 30 | 4.61 | O 54% | 0.46 | 0.16 | 0.19 | 0.27 |
| 31 | 4.84 | O 67% | 0.10 | −0.21 | 0.92 | 0.27 |
| 32 | 5.08 | O 56% | 0.42 | −0.62 | 0.13 | −0.03 |
| 33 | 5.10 | O 54% | 0.33 | 0.19 | 0.56 | 0.36 |
| 34 | 5.16 | O 68% | 1.28 | −0.03 | 0.53 | 0.59 |
| 35 | 5.19 | O 61% | −0.03 | −0.60 | 0.01 | −0.21 |
| 36 | 5.24 | O 63% | 0.96 | −0.06 | 0.21 | 0.37 |
| 37 | 5.33 | O 61% | 0.74 | −0.10 | 1.07 | 0.57 |
| 38 | 5.33 | O 59% | 0.74 | −0.10 | 1.07 | 0.57 |
| 39 | 5.37 | O 66% | 0.57 | −0.73 | 0.07 | −0.03 |
| 40 | 5.60 | O 77% | 0.62 | 0.17 | 0.13 | 0.30 |
| 41 | 5.68 | O 54% | 0.21 | −0.73 | 0.26 | −0.09 |
| 42 | 5.68 | O 68% | 0.58 | 0.19 | 0.09 | 0.28 |
| 43 | 5.69 | O 69% | 0.58 | 0.19 | 0.09 | 0.28 |
| 44 | 5.83 | O 55% | 0.52 | 0.00 | 0.25 | 0.26 |
| 45 | 5.94 | O 66% | 0.81 | 0.42 | 0.01 | 0.41 |
| 46 | 6.01 | O 78% | −0.30 | 0.30 | −0.39 | −0.13 |
| 47 | 6.15 | O 69% | 0.86 | 0.53 | 0.73 | 0.71 |
| 48 | 6.21 | O 63% | 0.53 | 0.65 | −0.40 | 0.26 |
| 49 | 6.25 | O 57% | 0.69 | 0.03 | 0.53 | 0.42 |
| 50 | 6.36 | O 70% | 0.25 | −0.10 | −0.07 | 0.03 |
| 51 | 6.39 | O 71% | 0.55 | −0.24 | 1.30 | 0.54 |
| 52 | 6.45 | O 50% | 0.53 | 0.28 | 0.47 | 0.43 |
| 53 | 6.50 | O 67% | 0.41 | 0.16 | 0.28 | 0.28 |
| 54 | 6.59 | O 64% | 0.67 | 0.11 | 1.14 | 0.64 |
| 55 | 6.66 | O 63% | 0.26 | −0.60 | 0.41 | 0.02 |
| 56 | 6.83 | O 62% | 0.71 | 0.04 | 0.57 | 0.44 |
| 57 | 6.95 | O 57% | 0.36 | 0.56 | 0.37 | 0.43 |
| 58 | 7.10 | O 63% | 0.09 | −0.11 | 0.11 | 0.03 |
| 59 | 7.22 | O 65% | 0.31 | 0.24 | −0.03 | 0.17 |
| 60 | 7.30 | O 46% | 0.62 | 0.26 | 0.48 | 0.45 |
| 61 | 7.36 | O 70% | 0.27 | 0.05 | 0.32 | 0.21 |
| 62 | 7.47 | O 59% | 0.27 | 0.49 | 0.49 | 0.42 |
| 63 | 7.53 | O 70% | 0.33 | −0.08 | 1.20 | 0.49 |
| 64 | 7.69 | O 70% | 0.01 | 0.00 | −0.06 | −0.02 |
| 65 | 7.74 | O 65% | 0.18 | 0.21 | 0.47 | 0.29 |
| 66 | 7.79 | O 76% | 0.07 | 0.49 | 0.20 | 0.25 |
| 67 | 7.83 | O 72% | 0.47 | −0.55 | 0.18 | 0.03 |
| 68 | 8.21 | O 77% | 0.19 | −0.41 | −0.19 | −0.14 |
| 69 | 8.25 | O 82% | 0.59 | −0.33 | 1.18 | 0.48 |
| 70 | 8.30 | O 72% | 0.30 | −0.01 | 0.14 | 0.14 |
| 71 | 8.50 | O 69% | 0.60 | 0.16 | 0.29 | 0.35 |
| 72 | 8.58 | O 80% | 0.68 | −0.29 | −0.03 | 0.12 |
| 73 | 8.68 | O 66% | 0.28 | −0.58 | −0.14 | −0.15 |
| 74 | 8.77 | O 73% | 0.71 | −0.22 | 0.25 | 0.25 |
| 75 | 8.85 | O 77% | 0.45 | −0.12 | 0.60 | 0.31 |
| 76 | 8.99 | O 76% | 0.27 | −0.27 | −0.48 | −0.16 |
| 77 | 9.04 | O 81% | 0.40 | −0.09 | 0.03 | 0.11 |
| 78 | 9.20 | O 81% | 0.25 | 0.13 | 0.29 | 0.22 |
| 79 | 9.25 | O 74% | 0.38 | −0.13 | 0.28 | 0.18 |
| 80 | 9.27 | O 80% | 0.02 | −0.33 | 0.11 | −0.07 |
| 81 | 9.39 | O 63% | 0.60 | 0.10 | 0.20 | 0.30 |
| 82 | 9.40 | O 78% | 0.41 | −0.17 | 0.15 | 0.13 |
| 83 | 9.48 | O 77% | 0.37 | 0.32 | 0.54 | 0.41 |
| 84 | 9.52 | O 75% | 0.36 | −0.06 | 0.24 | 0.18 |
| 85 | 9.57 | O 77% | 0.26 | −0.44 | −0.22 | −0.14 |
| 86 | 9.65 | O 71% | 0.59 | 0.34 | 0.25 | 0.39 |
| 87 | 9.73 | O 70% | 0.39 | 0.63 | −0.03 | 0.33 |
| 88 | 9.92 | O 87% | 0.62 | 0.01 | 0.26 | 0.30 |
| 89 | 9.93 | O 80% | 0.46 | 0.20 | 0.40 | 0.36 |
| 90 | 10.14 | O 78% | 0.17 | −0.07 | 0.14 | 0.08 |
| 91 | 10.33 | O 67% | 0.48 | −0.03 | 0.23 | 0.23 |
| 92 | 10.46 | O 84% | 0.08 | 0.04 | 0.36 | 0.16 |
| 93 | 10.63 | O 77% | 0.08 | 0.06 | 0.25 | 0.13 |
| 94 | 10.69 | O 79% | 0.35 | 0.08 | 0.18 | 0.21 |
| 95 | 10.69 | O 70% | 0.35 | 0.08 | 0.18 | 0.21 |
| 96 | 10.78 | O 77% | 0.09 | 0.18 | 0.10 | 0.12 |
| 97 | 10.93 | O 85% | 0.10 | 0.67 | 0.42 | 0.39 |
| 98 | 10.97 | O 79% | 0.57 | 0.29 | 0.34 | 0.40 |
| 99 | 11.06 | O 79% | −0.18 | 0.59 | 0.22 | 0.21 |
| 100 | 11.38 | O 76% | 0.34 | 0.20 | 0.27 | 0.27 |
| 101 | 11.40 | O 87% | 0.50 | −0.31 | 0.37 | 0.19 |
| 102 | 11.53 | O 80% | 0.46 | 0.44 | 0.35 | 0.42 |
| 103 | 11.55 | O 81% | 0.52 | 0.13 | 0.53 | 0.39 |
| 104 | 11.62 | O 74% | 0.61 | 0.62 | 0.68 | 0.63 |
| 105 | 11.63 | O 77% | 0.61 | 0.62 | 0.68 | 0.63 |
| 106 | 11.77 | O 70% | 0.43 | 0.15 | 0.71 | 0.43 |
| 107 | 11.88 | O 88% | 0.70 | 0.04 | 0.72 | 0.49 |
| 108 | 11.94 | O 72% | 0.52 | 0.62 | 0.64 | 0.59 |
| 109 | 12.12 | O 89% | 0.63 | 0.85 | 0.56 | 0.68 |
| 110 | 12.23 | O 84% | 0.54 | 1.37 | 0.91 | 0.94 |
| 111 | 12.33 | O 83% | 0.42 | 0.60 | 0.25 | 0.42 |
| 112 | 12.42 | O 77% | 0.51 | 1.14 | 1.06 | 0.90 |
| 113 | 12.50 | O 87% | 0.47 | 1.63 | 1.46 | 1.19 |
| 114 | 12.55 | O 71% | 0.67 | 1.11 | 0.73 | 0.83 |
| 115 | 12.68 | O 82% | 0.47 | 1.75 | 1.22 | 1.15 |
| 116 | 12.71 | O 64% | 0.34 | 0.83 | 0.75 | 0.64 |
| 117 | 12.75 | O 69% | 0.40 | 0.99 | 0.59 | 0.66 |
| 118 | 12.85 | O 88% | 0.52 | 0.54 | 0.44 | 0.50 |
| 119 | 12.97 | O 77% | 0.48 | 1.55 | 1.22 | 1.08 |
| 120 | 12.99 | O 70% | 0.58 | 1.92 | 1.26 | 1.25 |
| 121 | 13.20 | O 54% | 0.37 | 1.80 | 1.26 | 1.14 |
| 122 | 13.25 | O 73% | 0.45 | 0.79 | 0.51 | 0.58 |
| 123 | 13.42 | O 76% | 0.48 | 0.76 | 0.49 | 0.58 |
| 124 | 13.57 | O 73% | 0.11 | 1.58 | 0.97 | 0.88 |
| 125 | 13.67 | O 73% | 0.06 | 0.85 | 0.82 | 0.58 |
| 126 | 13.71 | O 73% | 0.34 | 1.21 | 0.77 | 0.77 |
| 127 | 13.93 | O 80% | 0.29 | 1.53 | 1.37 | 1.06 |
| 128 | 14.16 | O 84% | 0.61 | 1.28 | 0.98 | 0.95 |
| 129 | 14.38 | O 67% | 0.22 | 1.17 | 0.97 | 0.79 |
| 130 | 14.39 | O 62% | 0.36 | 1.59 | 1.34 | 1.10 |
| 131 | 14.47 | O 80% | 0.52 | 1.07 | 1.00 | 0.86 |
| 132 | 14.87 | O 74% | 0.45 | 1.06 | 1.38 | 0.96 |
| 133 | 15.37 | O 60% | 0.56 | 1.65 | 0.88 | 1.03 |
| 134 | 15.51 | O 64% | 0.64 | 1.53 | 0.83 | 1.00 |
| 135 | 15.93 | O 85% | 0.62 | 1.63 | 1.99 | 1.41 |
| 136 | 16.55 | O 79% | 0.60 | 2.16 | 1.58 | 1.45 |
| 137 | 16.73 | O 75% | 0.41 | 2.34 | 1.76 | 1.51 |
| 138 | 16.98 | O 61% | 0.87 | 1.08 | 1.11 | 1.02 |
| 139 | 17.26 | O 61% | 0.73 | 0.97 | 1.18 | 0.96 |
| 140 | 17.84 | O 67% | 0.71 | 0.84 | 1.53 | 1.03 |
| 141 | 18.25 | O 64% | 0.59 | 1.50 | 1.29 | 1.13 |
| 142 | 18.85 | O 84% | 0.42 | 0.85 | 1.60 | 0.96 |
| 143 | 19.03 | O 83% | 0.45 | 1.13 | 1.26 | 0.95 |
| 144 | 19.32 | O 73% | 0.35 | 2.01 | 1.47 | 1.28 |
| 145 | 19.73 | O 71% | 0.41 | 0.75 | 1.41 | 0.85 |
| 146 | 20.10 | O 76% | 0.37 | 0.69 | 1.11 | 0.72 |
| 147 | 20.85 | O 75% | 0.21 | 1.00 | 1.20 | 0.80 |
| 148 | 20.86 | O 79% | 0.22 | 1.30 | 1.32 | 0.95 |
| 149 | 21.39 | O 79% | 0.27 | 0.90 | 0.74 | 0.64 |
| 150 | 21.78 | O 83% | 0.27 | 0.39 | 0.49 | 0.38 |
| 151 | 21.96 | O 79% | 0.17 | 0.70 | 0.56 | 0.48 |
| 152 | 22.16 | O 79% | 0.21 | 0.70 | 0.63 | 0.51 |
| 153 | 22.72 | O 77% | 0.22 | 1.03 | 0.73 | 0.66 |
| 154 | 22.94 | O 75% | 0.23 | 0.81 | 0.71 | 0.58 |
| 155 | 23.46 | O 77% | 0.17 | 0.47 | 0.57 | 0.40 |
| 156 | 23.54 | O 80% | 0.32 | 0.63 | 0.52 | 0.49 |
| 157 | 23.67 | O 76% | 0.21 | 0.83 | 0.65 | 0.56 |
| 158 | 23.88 | O 78% | 0.07 | 0.81 | 0.40 | 0.42 |
| 159 | 24.29 | O 78% | 0.13 | 0.64 | 0.39 | 0.38 |
| 160 | 24.44 | O 80% | −0.10 | 0.83 | 0.30 | 0.34 |
| 161 | 24.79 | O 77% | −0.22 | 0.92 | 0.20 | 0.30 |
| 162 | 25.03 | O 76% | 0.03 | 0.70 | 0.50 | 0.41 |
| 163 | 25.56 | O 85% | −0.10 | 0.62 | 0.25 | 0.26 |
| 164 | 25.60 | O 77% | 0.12 | 0.49 | 0.42 | 0.34 |
| 165 | 26.02 | O 81% | 0.09 | 0.52 | 0.33 | 0.31 |
| 166 | 27.16 | O 86% | −0.03 | 0.45 | 0.32 | 0.25 |
| 167 | 27.57 | O 90% | 0.30 | 0.45 | 0.28 | 0.34 |
| 168 | 27.63 | O 91% | −0.01 | 0.57 | 0.28 | 0.28 |
| 169 | 28.13 | O 87% | 0.04 | 0.45 | 0.28 | 0.26 |
| 170 | 28.24 | O 90% | 0.04 | 0.40 | 0.18 | 0.21 |
| 171 | 28.66 | O 85% | 0.17 | 0.37 | 0.22 | 0.25 |
| 172 | 28.66 | O 84% | 0.17 | 0.37 | 0.22 | 0.25 |
| 173 | 28.68 | O 81% | 0.11 | 0.44 | 0.15 | 0.23 |
| 174 | 28.74 | O 87% | 0.23 | 0.40 | 0.37 | 0.33 |
| 175 | 28.89 | O 85% | 0.15 | 0.34 | 0.38 | 0.29 |
| 176 | 28.97 | O 86% | 0.20 | 0.47 | 0.32 | 0.33 |
| 177 | 29.23 | O 81% | 0.07 | 0.41 | 0.23 | 0.23 |
| 178 | 29.72 | O 87% | 0.24 | 0.44 | 0.38 | 0.36 |
| 179 | 30.03 | O 87% | 0.27 | 0.59 | 0.32 | 0.40 |
| 180 | 30.31 | O 85% | 0.22 | 0.40 | 0.31 | 0.31 |

Over the whole mesh, with the branches numbered by frequency at each wave vector:

| Branch | Range (THz) | Mean γ | Its standard deviation | Heat capacity at 300 K (k) | Mostly |
| --- | --- | --- | --- | --- | --- |
| 1 | 0.26 to 1.81 | −0.42 | 1.13 | 0.996 | O 37% |
| 2 | 0.35 to 1.93 | −0.03 | 0.86 | 0.995 | O 37% |
| 3 | 0.59 to 2.13 | −0.20 | 0.91 | 0.993 | O 39% |
| 4 | 1.66 to 2.25 | −0.16 | 0.86 | 0.991 | O 41% |
| 5 | 1.94 to 2.35 | −0.07 | 0.87 | 0.990 | O 44% |
| 6 | 2.09 to 2.55 | −0.27 | 0.90 | 0.989 | O 45% |
| 7 | 2.20 to 2.66 | 0.08 | 0.75 | 0.988 | O 44% |
| 8 | 2.42 to 2.75 | 0.21 | 0.73 | 0.986 | O 44% |
| 9 | 2.50 to 2.87 | 0.05 | 0.57 | 0.985 | O 45% |
| 10 | 2.63 to 2.98 | 0.02 | 0.48 | 0.984 | O 44% |
| 11 | 2.76 to 3.03 | 0.03 | 0.48 | 0.982 | O 45% |
| 12 | 2.88 to 3.13 | 0.11 | 0.48 | 0.981 | O 50% |
| 13 | 2.92 to 3.21 | −0.01 | 0.48 | 0.980 | O 51% |
| 14 | 3.02 to 3.34 | −0.04 | 0.43 | 0.979 | O 53% |
| 15 | 3.13 to 3.41 | −0.06 | 0.42 | 0.977 | O 51% |
| 16 | 3.26 to 3.48 | −0.06 | 0.40 | 0.976 | O 52% |
| 17 | 3.34 to 3.57 | 0.05 | 0.40 | 0.975 | O 53% |
| 18 | 3.40 to 3.73 | 0.09 | 0.37 | 0.973 | O 52% |
| 19 | 3.50 to 3.76 | 0.22 | 0.42 | 0.972 | O 51% |
| 20 | 3.61 to 3.89 | 0.06 | 0.43 | 0.971 | O 54% |
| 21 | 3.68 to 3.96 | 0.25 | 0.44 | 0.969 | O 55% |
| 22 | 3.78 to 4.05 | 0.27 | 0.40 | 0.968 | O 56% |
| 23 | 3.90 to 4.14 | 0.27 | 0.36 | 0.966 | O 56% |
| 24 | 3.98 to 4.24 | 0.39 | 0.34 | 0.965 | O 56% |
| 25 | 4.07 to 4.30 | 0.43 | 0.42 | 0.963 | O 58% |
| 26 | 4.15 to 4.40 | 0.42 | 0.32 | 0.962 | O 59% |
| 27 | 4.22 to 4.48 | 0.43 | 0.33 | 0.960 | O 59% |
| 28 | 4.30 to 4.64 | 0.37 | 0.31 | 0.959 | O 58% |
| 29 | 4.42 to 4.68 | 0.47 | 0.28 | 0.957 | O 59% |
| 30 | 4.52 to 4.79 | 0.45 | 0.28 | 0.956 | O 60% |
| 31 | 4.55 to 4.89 | 0.40 | 0.26 | 0.954 | O 58% |
| 32 | 4.62 to 5.01 | 0.36 | 0.30 | 0.953 | O 60% |
| 33 | 4.67 to 5.08 | 0.35 | 0.25 | 0.951 | O 60% |
| 34 | 4.73 to 5.14 | 0.29 | 0.24 | 0.950 | O 62% |
| 35 | 4.86 to 5.21 | 0.26 | 0.25 | 0.948 | O 60% |
| 36 | 4.92 to 5.28 | 0.27 | 0.24 | 0.947 | O 61% |
| 37 | 5.02 to 5.35 | 0.30 | 0.21 | 0.945 | O 60% |
| 38 | 5.09 to 5.42 | 0.35 | 0.23 | 0.943 | O 61% |
| 39 | 5.18 to 5.48 | 0.33 | 0.23 | 0.941 | O 61% |
| 40 | 5.27 to 5.62 | 0.40 | 0.24 | 0.939 | O 62% |
| 41 | 5.37 to 5.69 | 0.40 | 0.21 | 0.937 | O 63% |
| 42 | 5.46 to 5.76 | 0.36 | 0.24 | 0.935 | O 63% |
| 43 | 5.54 to 5.85 | 0.35 | 0.21 | 0.933 | O 63% |
| 44 | 5.66 to 5.93 | 0.35 | 0.21 | 0.931 | O 65% |
| 45 | 5.74 to 6.05 | 0.36 | 0.20 | 0.929 | O 65% |
| 46 | 5.81 to 6.13 | 0.40 | 0.19 | 0.926 | O 64% |
| 47 | 5.94 to 6.26 | 0.41 | 0.17 | 0.924 | O 63% |
| 48 | 6.11 to 6.34 | 0.34 | 0.23 | 0.921 | O 64% |
| 49 | 6.20 to 6.44 | 0.36 | 0.18 | 0.919 | O 64% |
| 50 | 6.29 to 6.54 | 0.29 | 0.17 | 0.916 | O 65% |
| 51 | 6.33 to 6.64 | 0.28 | 0.19 | 0.915 | O 63% |
| 52 | 6.45 to 6.68 | 0.31 | 0.17 | 0.913 | O 63% |
| 53 | 6.50 to 6.76 | 0.28 | 0.16 | 0.911 | O 64% |
| 54 | 6.61 to 6.90 | 0.26 | 0.17 | 0.908 | O 63% |
| 55 | 6.68 to 6.94 | 0.26 | 0.18 | 0.906 | O 62% |
| 56 | 6.79 to 7.02 | 0.30 | 0.20 | 0.904 | O 62% |
| 57 | 6.84 to 7.11 | 0.27 | 0.15 | 0.902 | O 63% |
| 58 | 6.99 to 7.21 | 0.24 | 0.14 | 0.899 | O 62% |
| 59 | 7.06 to 7.39 | 0.21 | 0.15 | 0.896 | O 64% |
| 60 | 7.17 to 7.42 | 0.18 | 0.15 | 0.894 | O 66% |
| 61 | 7.25 to 7.57 | 0.17 | 0.14 | 0.890 | O 67% |
| 62 | 7.37 to 7.67 | 0.17 | 0.17 | 0.887 | O 67% |
| 63 | 7.55 to 7.76 | 0.23 | 0.18 | 0.884 | O 70% |
| 64 | 7.64 to 7.86 | 0.22 | 0.18 | 0.881 | O 69% |
| 65 | 7.71 to 8.03 | 0.16 | 0.17 | 0.878 | O 69% |
| 66 | 7.79 to 8.12 | 0.23 | 0.17 | 0.875 | O 67% |
| 67 | 7.85 to 8.27 | 0.15 | 0.16 | 0.871 | O 68% |
| 68 | 8.09 to 8.40 | 0.22 | 0.19 | 0.867 | O 72% |
| 69 | 8.22 to 8.45 | 0.18 | 0.18 | 0.864 | O 72% |
| 70 | 8.28 to 8.56 | 0.17 | 0.19 | 0.861 | O 72% |
| 71 | 8.37 to 8.71 | 0.23 | 0.20 | 0.858 | O 75% |
| 72 | 8.48 to 8.74 | 0.15 | 0.16 | 0.856 | O 77% |
| 73 | 8.54 to 8.82 | 0.18 | 0.17 | 0.854 | O 78% |
| 74 | 8.66 to 8.88 | 0.15 | 0.10 | 0.851 | O 79% |
| 75 | 8.71 to 8.95 | 0.15 | 0.12 | 0.849 | O 78% |
| 76 | 8.79 to 9.02 | 0.11 | 0.14 | 0.847 | O 78% |
| 77 | 8.93 to 9.10 | 0.17 | 0.12 | 0.843 | O 77% |
| 78 | 8.98 to 9.22 | 0.20 | 0.13 | 0.840 | O 78% |
| 79 | 9.08 to 9.29 | 0.18 | 0.14 | 0.838 | O 77% |
| 80 | 9.17 to 9.36 | 0.16 | 0.15 | 0.835 | O 76% |
| 81 | 9.25 to 9.46 | 0.17 | 0.12 | 0.833 | O 77% |
| 82 | 9.33 to 9.60 | 0.14 | 0.09 | 0.830 | O 78% |
| 83 | 9.42 to 9.65 | 0.15 | 0.10 | 0.827 | O 78% |
| 84 | 9.50 to 9.72 | 0.19 | 0.08 | 0.824 | O 78% |
| 85 | 9.58 to 9.81 | 0.20 | 0.08 | 0.822 | O 78% |
| 86 | 9.66 to 9.89 | 0.19 | 0.08 | 0.819 | O 77% |
| 87 | 9.73 to 9.94 | 0.20 | 0.10 | 0.817 | O 77% |
| 88 | 9.83 to 10.05 | 0.18 | 0.11 | 0.813 | O 77% |
| 89 | 9.93 to 10.16 | 0.18 | 0.09 | 0.810 | O 78% |
| 90 | 10.04 to 10.30 | 0.17 | 0.07 | 0.806 | O 78% |
| 91 | 10.18 to 10.36 | 0.10 | 0.09 | 0.803 | O 75% |
| 92 | 10.27 to 10.49 | 0.13 | 0.09 | 0.798 | O 78% |
| 93 | 10.36 to 10.65 | 0.16 | 0.09 | 0.795 | O 75% |
| 94 | 10.46 to 10.72 | 0.22 | 0.12 | 0.791 | O 77% |
| 95 | 10.52 to 10.83 | 0.22 | 0.13 | 0.787 | O 78% |
| 96 | 10.69 to 10.94 | 0.30 | 0.12 | 0.784 | O 78% |
| 97 | 10.81 to 11.05 | 0.30 | 0.11 | 0.780 | O 79% |
| 98 | 10.91 to 11.16 | 0.36 | 0.10 | 0.776 | O 78% |
| 99 | 11.05 to 11.25 | 0.31 | 0.09 | 0.773 | O 78% |
| 100 | 11.12 to 11.36 | 0.32 | 0.09 | 0.769 | O 79% |
| 101 | 11.19 to 11.50 | 0.34 | 0.12 | 0.765 | O 79% |
| 102 | 11.33 to 11.62 | 0.43 | 0.09 | 0.761 | O 78% |
| 103 | 11.41 to 11.68 | 0.45 | 0.10 | 0.758 | O 77% |
| 104 | 11.49 to 11.77 | 0.47 | 0.10 | 0.754 | O 76% |
| 105 | 11.65 to 11.89 | 0.52 | 0.10 | 0.750 | O 77% |
| 106 | 11.75 to 11.95 | 0.52 | 0.13 | 0.746 | O 80% |
| 107 | 11.88 to 12.04 | 0.50 | 0.10 | 0.743 | O 81% |
| 108 | 11.94 to 12.17 | 0.61 | 0.17 | 0.740 | O 80% |
| 109 | 12.05 to 12.25 | 0.72 | 0.24 | 0.737 | O 81% |
| 110 | 12.18 to 12.37 | 0.80 | 0.20 | 0.733 | O 82% |
| 111 | 12.25 to 12.48 | 0.77 | 0.18 | 0.729 | O 81% |
| 112 | 12.36 to 12.53 | 0.78 | 0.18 | 0.726 | O 78% |
| 113 | 12.44 to 12.61 | 0.72 | 0.17 | 0.723 | O 78% |
| 114 | 12.51 to 12.69 | 0.82 | 0.20 | 0.721 | O 81% |
| 115 | 12.56 to 12.73 | 0.82 | 0.20 | 0.719 | O 77% |
| 116 | 12.65 to 12.83 | 0.81 | 0.15 | 0.715 | O 78% |
| 117 | 12.74 to 12.90 | 0.92 | 0.20 | 0.712 | O 74% |
| 118 | 12.82 to 13.06 | 0.80 | 0.21 | 0.708 | O 74% |
| 119 | 12.89 to 13.11 | 0.92 | 0.16 | 0.706 | O 70% |
| 120 | 12.97 to 13.20 | 0.93 | 0.18 | 0.703 | O 71% |
| 121 | 13.05 to 13.36 | 0.88 | 0.17 | 0.699 | O 72% |
| 122 | 13.15 to 13.44 | 0.88 | 0.17 | 0.695 | O 70% |
| 123 | 13.34 to 13.57 | 0.79 | 0.14 | 0.690 | O 74% |
| 124 | 13.45 to 13.68 | 0.83 | 0.14 | 0.686 | O 71% |
| 125 | 13.51 to 13.76 | 0.86 | 0.13 | 0.682 | O 67% |
| 126 | 13.68 to 13.95 | 0.86 | 0.10 | 0.677 | O 66% |
| 127 | 13.86 to 14.13 | 0.97 | 0.06 | 0.670 | O 74% |
| 128 | 13.97 to 14.30 | 0.90 | 0.06 | 0.665 | O 72% |
| 129 | 14.23 to 14.48 | 0.87 | 0.06 | 0.655 | O 69% |
| 130 | 14.39 to 14.61 | 0.90 | 0.04 | 0.651 | O 72% |
| 131 | 14.49 to 14.88 | 0.93 | 0.04 | 0.642 | O 78% |
| 132 | 14.80 to 15.22 | 0.94 | 0.03 | 0.635 | O 78% |
| 133 | 15.27 to 15.51 | 1.04 | 0.03 | 0.618 | O 65% |
| 134 | 15.38 to 15.62 | 1.02 | 0.02 | 0.613 | O 64% |
| 135 | 15.94 to 16.39 | 1.38 | 0.04 | 0.590 | O 79% |
| 136 | 16.26 to 16.81 | 1.41 | 0.08 | 0.576 | O 77% |
| 137 | 16.77 to 17.11 | 1.15 | 0.10 | 0.561 | O 67% |
| 138 | 16.98 to 17.22 | 0.99 | 0.06 | 0.554 | O 61% |
| 139 | 17.20 to 17.66 | 1.16 | 0.08 | 0.544 | O 69% |
| 140 | 17.77 to 18.15 | 1.09 | 0.03 | 0.526 | O 69% |
| 141 | 18.18 to 18.66 | 1.11 | 0.04 | 0.510 | O 65% |
| 142 | 18.78 to 19.12 | 1.01 | 0.07 | 0.490 | O 84% |
| 143 | 18.94 to 19.35 | 1.05 | 0.08 | 0.483 | O 80% |
| 144 | 19.31 to 19.90 | 1.05 | 0.10 | 0.468 | O 77% |
| 145 | 19.74 to 20.18 | 0.87 | 0.05 | 0.456 | O 73% |
| 146 | 20.08 to 20.71 | 0.88 | 0.10 | 0.443 | O 78% |
| 147 | 20.50 to 21.15 | 0.84 | 0.10 | 0.426 | O 78% |
| 148 | 20.89 to 21.28 | 0.80 | 0.07 | 0.418 | O 79% |
| 149 | 21.22 to 21.70 | 0.64 | 0.10 | 0.406 | O 77% |
| 150 | 21.59 to 22.03 | 0.49 | 0.09 | 0.396 | O 78% |
| 151 | 21.77 to 22.17 | 0.43 | 0.06 | 0.390 | O 80% |
| 152 | 22.00 to 22.77 | 0.52 | 0.12 | 0.379 | O 78% |
| 153 | 22.51 to 22.94 | 0.53 | 0.08 | 0.370 | O 77% |
| 154 | 22.61 to 23.32 | 0.50 | 0.08 | 0.362 | O 78% |
| 155 | 22.99 to 23.57 | 0.46 | 0.07 | 0.351 | O 78% |
| 156 | 23.39 to 23.72 | 0.56 | 0.07 | 0.344 | O 77% |
| 157 | 23.58 to 24.07 | 0.54 | 0.07 | 0.338 | O 77% |
| 158 | 23.67 to 24.20 | 0.47 | 0.07 | 0.333 | O 77% |
| 159 | 23.99 to 24.82 | 0.36 | 0.07 | 0.318 | O 78% |
| 160 | 24.30 to 24.92 | 0.30 | 0.04 | 0.312 | O 78% |
| 161 | 24.74 to 25.29 | 0.31 | 0.04 | 0.303 | O 77% |
| 162 | 25.02 to 25.59 | 0.39 | 0.05 | 0.294 | O 78% |
| 163 | 25.48 to 26.74 | 0.36 | 0.05 | 0.281 | O 81% |
| 164 | 25.61 to 27.14 | 0.31 | 0.05 | 0.268 | O 83% |
| 165 | 26.09 to 27.34 | 0.29 | 0.05 | 0.258 | O 85% |
| 166 | 26.98 to 27.48 | 0.29 | 0.05 | 0.249 | O 87% |
| 167 | 27.37 to 27.81 | 0.27 | 0.04 | 0.241 | O 88% |
| 168 | 27.55 to 28.11 | 0.27 | 0.04 | 0.237 | O 88% |
| 169 | 27.69 to 28.27 | 0.27 | 0.04 | 0.232 | O 87% |
| 170 | 27.94 to 28.55 | 0.26 | 0.03 | 0.228 | O 85% |
| 171 | 28.21 to 28.62 | 0.28 | 0.05 | 0.223 | O 85% |
| 172 | 28.42 to 28.70 | 0.26 | 0.03 | 0.220 | O 86% |
| 173 | 28.59 to 28.85 | 0.27 | 0.03 | 0.218 | O 86% |
| 174 | 28.72 to 28.96 | 0.28 | 0.04 | 0.215 | O 85% |
| 175 | 28.87 to 29.13 | 0.31 | 0.04 | 0.212 | O 84% |
| 176 | 28.95 to 29.19 | 0.31 | 0.03 | 0.210 | O 85% |
| 177 | 29.15 to 29.60 | 0.28 | 0.03 | 0.204 | O 83% |
| 178 | 29.70 to 29.98 | 0.33 | 0.03 | 0.196 | O 86% |
| 179 | 29.86 to 30.23 | 0.34 | 0.03 | 0.192 | O 85% |
| 180 | 30.14 to 30.43 | 0.35 | 0.03 | 0.187 | O 84% |

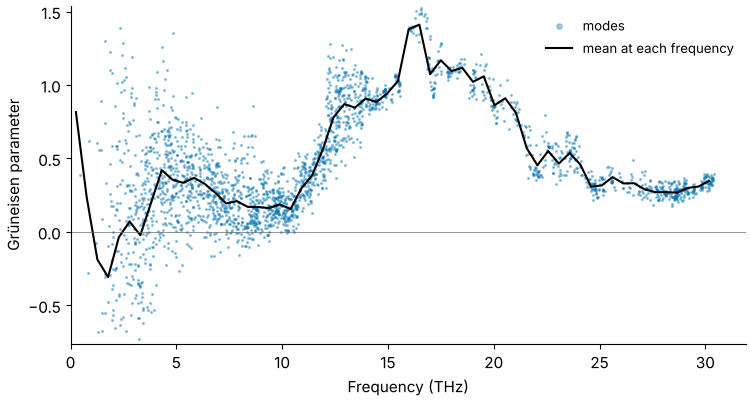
The volume Grüneisen parameters of 2,500 modes of S2585 picked at random from the mesh, of which 15 lie outside the plot. A positive one softens as the crystal swells. Modes with a negative one hold 11.8% of the heat capacity at 300 K.

#### Expansion to first order

Warming at a fixed cell builds up a thermal pressure, positive in compression, whose slope with temperature is Σ c·γᵢ/V over the modes, where c is a mode's heat capacity. Letting the cell yield turns that into α = S·Σ c·γ/V. At 300 K, Cv = 2.1718 k per atom and V = 12.648 Å³ per atom, so Cv/V = 2.3707 MPa/K.

| Direction | γ, weighted by heat capacity | Thermal pressure's slope (MPa/K) | α (10⁻⁶/K) |
| --- | --- | --- | --- |
| xx | 0.480 | 1.137 | 14.65 |
| yy | 0.179 | 0.424 | −5.20 |
| zz | 0.442 | 1.049 | 7.97 |
| yz | 0.178 | 0.421 | 7.92 |
| xz | −0.036 | −0.085 | 6.08 |
| xy | 0.051 | 0.122 | 4.87 |

The first three add up to a volume coefficient of 17.4×10⁻⁶/K, and the shears are engineering strains. The tensor's principal values are −6.4, 7.4, 16.5×10⁻⁶/K. Zero-point motion alone swells the static cell by 0.51% in volume. The heat capacity at constant pressure adds T·V·α·C·α, which is 0.0072 k per atom at 300 K.

| T (K) | γ = αBV/Cv | α along a (10⁻⁶/K) | along b | along c | α volume | Volume over the static one (%) | Cp (J/(K mol of atoms)) |
| --- | --- | --- | --- | --- | --- | --- | --- |
| 30 | 0.558 | 2.15 | −0.25 | 1.17 | 1.62 | 0.512 | 0.903 |
| 40 | 0.496 | 3.56 | −0.46 | 1.97 | 2.71 | 0.515 | 1.699 |
| 50 | 0.454 | 4.89 | −0.68 | 2.76 | 3.79 | 0.518 | 2.599 |
| 75 | 0.392 | 7.69 | −1.12 | 4.55 | 6.28 | 0.530 | 4.994 |
| 100 | 0.360 | 9.79 | −1.33 | 6.00 | 8.47 | 0.549 | 7.324 |
| 125 | 0.342 | 11.32 | −1.34 | 7.14 | 10.36 | 0.573 | 9.431 |
| 150 | 0.331 | 12.41 | −1.25 | 8.04 | 11.97 | 0.601 | 11.269 |
| 200 | 0.317 | 13.70 | −0.93 | 9.31 | 14.45 | 0.667 | 14.224 |
| 250 | 0.307 | 14.35 | −0.60 | 10.13 | 16.19 | 0.744 | 16.438 |
| 300 | 0.300 | 14.69 | −0.31 | 10.68 | 17.42 | 0.828 | 18.117 |
| 350 | 0.295 | 14.88 | −0.07 | 11.06 | 18.32 | 0.917 | 19.404 |
| 400 | 0.291 | 15.00 | 0.12 | 11.33 | 18.99 | 1.011 | 20.399 |
| 450 | 0.288 | 15.08 | 0.28 | 11.52 | 19.49 | 1.107 | 21.178 |
| 500 | 0.286 | 15.13 | 0.40 | 11.67 | 19.88 | 1.206 | 21.794 |
| 600 | 0.282 | 15.19 | 0.58 | 11.87 | 20.43 | 1.407 | 22.688 |
| 700 | 0.280 | 15.22 | 0.71 | 12.00 | 20.78 | 1.613 | 23.290 |
| 800 | 0.278 | 15.24 | 0.79 | 12.09 | 21.02 | 1.823 | 23.716 |
| 900 | 0.277 | 15.25 | 0.85 | 12.15 | 21.19 | 2.034 | 24.028 |
| 1000 | 0.277 | 15.26 | 0.90 | 12.19 | 21.32 | 2.246 | 24.266 |

Under 30 K the mesh is too coarse for the few modes that count.

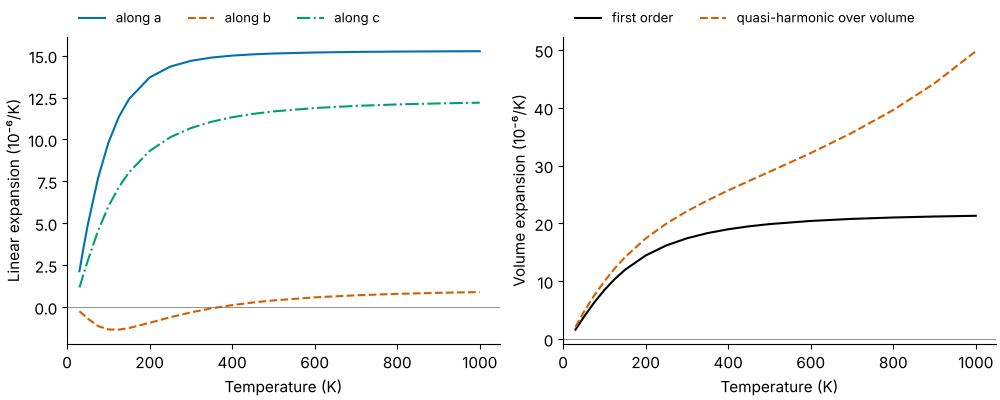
The coefficients of thermal expansion of S2585, along the conventional cell's axes to first order (left) and of its volume (right). The quasi-harmonic curve ends where its least free energy leaves the volumes in the fit, or at 1,000 K.

#### The quasi-harmonic approximation over volume

At each of these volumes the cell's shape and the atoms were relaxed in the static potential, and the phonons were calculated again. Energies are in meV per atom, the static one being measured from the static minimum.

| Change (%) | Volume (Å³/atom) | Static energy | Static pressure (GPa) | Lowest mode (THz) | Mean (THz) | Phonons' free energy at 0 K | 300 K | 600 K | 900 K | In the fit |
| --- | --- | --- | --- | --- | --- | --- | --- | --- | --- | --- |
| −3.5 | 12.206 | 1.37 | 1.663 | 0.32 | 12.274 | 76.14 | 50.64 | −29.86 | −146.22 | no |
| −2.0 | 12.395 | 0.68 | 0.901 | 0.30 | 12.226 | 75.85 | 50.22 | −30.55 | −147.20 | yes |
| −1.0 | 12.522 | 0.17 | 0.425 | 0.28 | 12.199 | 75.68 | 49.97 | −30.96 | −147.78 | yes |
| 0.0 | 12.648 | 0.00 | 0.000 | 0.27 | 12.172 | 75.51 | 49.71 | −31.39 | −148.41 | yes |
| 1.0 | 12.775 | 0.16 | −0.399 | 0.26 | 12.145 | 75.34 | 49.44 | −31.86 | −149.08 | yes |
| 2.0 | 12.901 | 0.63 | −0.792 | 0.25 | 12.117 | 75.17 | 49.15 | −32.35 | −149.80 | yes |
| 3.5 | 13.091 | 1.91 | −1.371 | 0.24 | 12.069 | 74.87 | 48.58 | −33.34 | −151.23 | yes |
| 5.0 | 13.281 | −1.25 | −0.974 | 0.28 | 12.137 | 75.29 | 49.66 | −31.33 | −148.25 | no |
| 7.0 | 13.534 | 1.06 | −1.940 | 0.28 | 12.071 | 74.88 | 49.04 | −32.35 | −149.73 | no |
| 9.5 | 13.850 | 6.06 | −3.131 | 0.28 | 11.982 | 74.33 | 48.18 | −33.79 | −151.81 | no |

Modes that are imaginary or under 0.1 THz are left out of the sums, and take their entropy with them. So the fit uses the longest run of volumes round the static one in which a real lowest mode keeps a third of its frequency, the share that is left out changes by under 0.05%, the cell relaxed, and the results lie on smooth curves.

The static energy is fitted by a third-order Birch–Murnaghan curve, which gives the calculated pressures within 0.03 GPa, and the phonons' free energy by a parabola, which misses it at 300 K by at most 0.025 meV per atom. Their sum F is least at the equilibrium volume. There B = V·∂²F/∂V², α = (∂s/∂V)/B with s the entropy, and Cp = Cv + T·V·B·α².

| T (K) | Volume (Å³/atom) | B (GPa) | α volume (10⁻⁶/K) | The same to first order | Cp (J/(K mol of atoms)) |
| --- | --- | --- | --- | --- | --- |
| 0 | 12.7176 | 40.1 | 0.0 | 0.0 | 0.000 |
| 50 | 12.7188 | 39.9 | 4.6 | 3.8 | 2.607 |
| 75 | 12.7207 | 39.7 | 7.5 | 6.3 | 5.004 |
| 100 | 12.7235 | 39.4 | 10.0 | 8.5 | 7.335 |
| 125 | 12.7270 | 39.1 | 12.2 | 10.4 | 9.441 |
| 150 | 12.7312 | 38.8 | 14.2 | 12.0 | 11.278 |
| 200 | 12.7413 | 38.1 | 17.4 | 14.5 | 14.229 |
| 250 | 12.7533 | 37.5 | 20.0 | 16.2 | 16.440 |
| 300 | 12.7667 | 36.8 | 22.1 | 17.4 | 18.117 |
| 350 | 12.7814 | 36.1 | 24.0 | 18.3 | 19.403 |
| 400 | 12.7973 | 35.3 | 25.7 | 19.0 | 20.398 |
| 450 | 12.8143 | 34.6 | 27.3 | 19.5 | 21.178 |
| 500 | 12.8324 | 33.9 | 28.9 | 19.9 | 21.797 |
| 600 | 12.8715 | 32.3 | 32.2 | 20.4 | 22.705 |
| 700 | 12.9154 | 30.7 | 35.7 | 20.8 | 23.334 |
| 800 | 12.9639 | 29.0 | 39.6 | 21.0 | 23.800 |
| 900 | 13.0183 | 27.3 | 44.2 | 21.2 | 24.174 |
| 1000 | 13.0795 | 25.5 | 49.8 | 21.3 | 24.503 |

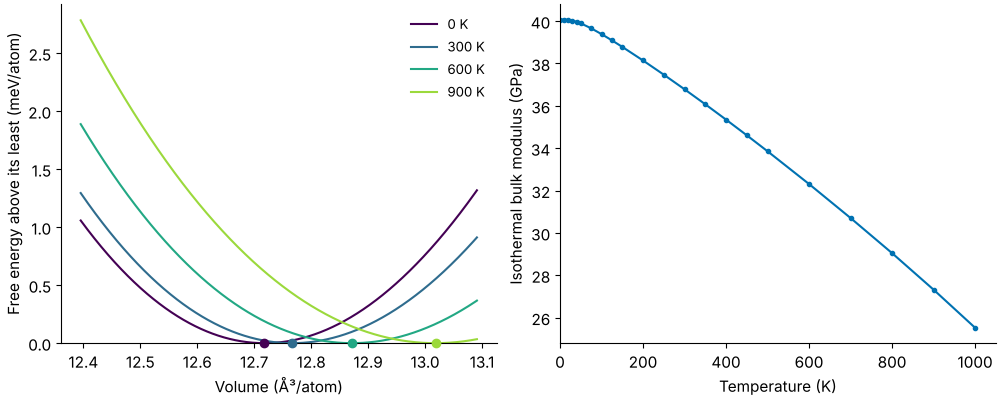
The fitted quasi-harmonic free energy of S2585 against volume, each curve measured from its own lowest value, with a dot on each minimum that lies inside the range (left). The bulk modulus is the curvature at the minimum (right).

#### Error bars

The first-order calculation was repeated with a supercell of 1440 atoms, a mesh of 6×4×4 and strains of ±1.0%. Its lowest mode is 0.38i THz. At 300 K the two runs give the following.

| Run | α along a (10⁻⁶/K) | along b | along c | α volume | γ = αBV/Cv | Static B (GPa) | Cp (J/(K mol of atoms)) | Entropy (J/(K mol of atoms)) |
| --- | --- | --- | --- | --- | --- | --- | --- | --- |
| Main | 14.69 | −0.31 | 10.68 | 17.42 | 0.30 | 40.86 | 18.12 | 18.40 |
| Repeated | 14.80 | −0.55 | 10.41 | 17.19 | 0.30 | 41.00 | 18.12 | 18.39 |

The fit over volume was repeated without an outer volume.

| Fit | B (GPa) | α volume (10⁻⁶/K) |
| --- | --- | --- |
| All volumes | 36.78 | 22.10 |
| Without the smallest | 35.58 | 22.43 |
| Without the largest | 37.84 | 19.85 |

| Value | Source | Arithmetic | Change |
| --- | --- | --- | --- |
| Volume expansion, first order (10⁻⁶/K) | supercell, mesh and strain | 17.19 − 17.42 | −0.23 |
| Volume expansion, first order (10⁻⁶/K) | the two theories | 22.10 − 17.42 | 4.68 |
| Volume expansion, quasi-harmonic over volume (10⁻⁶/K) | the two theories | 17.42 − 22.10 | −4.68 |
| Volume expansion, quasi-harmonic over volume (10⁻⁶/K) | the fit's range | 19.85 − 22.10 | −2.25 |
| Grüneisen parameter, αBV/Cv | supercell, mesh and strain | 0.30 − 0.30 | 0.00 |
| Grüneisen parameter, αBV/Cv | the two theories | 4.68 × 0.0172, which is BV/Cv in 10⁶ K | 0.08 |
| Cp (J/(K mol of atoms)) | supercell, mesh and strain | 18.12 − 18.12 | 0.00 |
| Cp (J/(K mol of atoms)) | the expansion's bar | 2 × 4.69/30.25 × 0.06, which is Cp − Cv; 30.25 is the sum of the principal expansions without their signs | 0.02 |
| Vibrational entropy (J/(K mol of atoms)) | supercell, mesh and strain | 18.39 − 18.40 | −0.01 |
| Static bulk modulus (GPa) | supercell, mesh and strain | 41.00 − 40.86 | 0.14 |
| Bulk modulus, quasi-harmonic over volume (GPa) | the fit's range | 35.58 − 36.78 | −1.20 |

A value's bar is the root of the sum of the squares of its changes, and at least one in the last place that is printed.

### The polymorph's values

| At 300 K | Value | Error bar | The bar covers |
| --- | --- | --- | --- |
| Volume expansion, first order (10⁻⁶/K) | 17.4 | ±4.7 | supercell, mesh and strain; the two theories |
| Volume expansion, quasi-harmonic over volume (10⁻⁶/K) | 22.1 | ±5.2 | the two theories; the fit's range |
| Grüneisen parameter, αBV/Cv | 0.30 | ±0.08 | supercell, mesh and strain; the two theories |
| Cp (J/(K mol of atoms)) | 18.12 | ±0.02 | supercell, mesh and strain; the expansion's bar |
| Vibrational entropy (J/(K mol of atoms)) | 18.40 | ±0.01 | supercell, mesh and strain |
| Static bulk modulus (GPa) | 40.9 | ±0.1 | supercell, mesh and strain |
| Bulk modulus, quasi-harmonic over volume (GPa) | 36.8 | ±1.2 | the fit's range |
| Cp (J/(g K)) | 0.574 | ±0.001 | supercell, mesh and strain; the expansion's bar |
| Debye temperature of the hot limit, from the mean square frequency (K) | 898 | not calculated | nothing |

The linear expansion of S2585 at 300 K, to first order and in 10⁻⁶/K, is:

| Run | Along a | Along b | Along c | Least principal value | Middle | Greatest |
| --- | --- | --- | --- | --- | --- | --- |
| Main | 14.7 | −0.3 | 10.7 | −6.4 | 7.4 | 16.5 |
| Repeated with other settings | 14.8 | −0.5 | 10.4 | −6.9 | 7.9 | 16.3 |

No bar covers anharmonicity beyond the quasi-harmonic level or the functional's error. The potential has no spins, so magnetic order, its heat capacity and its coupling to the lattice are left out. No separate long-range electric term is added to the phonons, so the splitting of longitudinal from transverse optical modes is missing at Γ and rough near it. Values above room temperature assume that the phase survives.

## Inelastic neutron scattering of polymorph S2585

The phonons here are calculated in the learned interatomic potential that was used for the structure search.

A neutron that creates a phonon loses that phonon's energy, so the scattering at each momentum transfer Q maps the spectrum. For one mode of angular frequency ω and eigenvector e, the strength is |Σ b·exp(−Q·U·Q/2)·(Q·e)/√m|²·(n + 1)·ħ/(2ω). Σ runs over the primitive cell's N atoms, b is the natural element's coherent scattering length in pymatgen's table, U the atom's mean square displacement, m its mass and n the mode's occupation. The dynamical matrix is taken at Q with the atoms' positions in its phases, so e already holds the phase factor through which the atoms interfere. S(Q, E) is the sum of the strengths in an energy bin, averaged over the directions of Q, and divided by N and by the bin's width. Modes under 0.1 THz are left out.

### Polymorph S2585

The phonons are the learned potential's, from a supercell of 3180 atoms. In each of 40 shells of Q, 0.25 1/Å thick, 100 vectors were drawn at random. The table gives S(Q, E) in thousandths of fm² per meV and atom, averaged over ranges of Q in 1/Å. Empty rows are skipped. Below the optical modes the scattering comes from few of the vectors, and is the least sure. Warming fills the low modes, but its thermal factor also weakens every one-phonon line, so the warm spectrum can lie under the cold one at high energies.

| Energy (meV) | 20 K, Q 0 to 2 | 20 K, Q 2 to 4 | 20 K, Q 4 to 6 | 20 K, Q 6 to 8 | 20 K, Q 8 to 10 | 300 K, Q 2 to 10 |
| --- | --- | --- | --- | --- | --- | --- |
| 0.0 to 2.6 | 0.1 | 3.1 | 7.2 | 17.1 | 27.4 | 99.1 |
| 2.6 to 5.2 | 0.3 | 5.9 | 14.7 | 26.3 | 40.5 | 96.8 |
| 5.2 to 7.9 | 0.8 | 12.1 | 31.6 | 63.0 | 77.7 | 138.4 |
| 7.9 to 10.5 | 1.1 | 19.6 | 48.3 | 92.4 | 126.2 | 159.6 |
| 10.5 to 13.1 | 1.2 | 22.0 | 55.0 | 107.0 | 142.0 | 146.9 |
| 13.1 to 15.7 | 1.3 | 22.6 | 55.4 | 106.0 | 146.7 | 127.5 |
| 15.7 to 18.3 | 1.4 | 22.1 | 56.6 | 103.9 | 140.5 | 112.1 |
| 18.3 to 20.9 | 1.4 | 21.8 | 55.5 | 94.0 | 138.2 | 97.2 |
| 20.9 to 23.6 | 1.3 | 17.1 | 46.6 | 76.7 | 114.9 | 73.7 |
| 23.6 to 26.2 | 1.1 | 15.0 | 36.8 | 64.6 | 93.3 | 56.7 |
| 26.2 to 28.8 | 1.6 | 16.3 | 40.5 | 68.7 | 98.3 | 56.9 |
| 28.8 to 31.4 | 1.2 | 11.5 | 28.5 | 48.2 | 69.8 | 38.8 |
| 31.4 to 34.0 | 1.1 | 10.4 | 26.0 | 45.9 | 65.1 | 34.8 |
| 34.0 to 36.6 | 1.6 | 13.4 | 33.7 | 62.4 | 84.4 | 43.4 |
| 36.6 to 39.3 | 1.6 | 13.0 | 32.4 | 56.5 | 82.6 | 40.2 |
| 39.3 to 41.9 | 1.7 | 11.7 | 29.0 | 50.4 | 74.7 | 35.4 |
| 41.9 to 44.5 | 1.5 | 8.8 | 22.2 | 38.2 | 59.2 | 26.8 |
| 44.5 to 47.1 | 1.7 | 8.6 | 22.1 | 39.7 | 58.2 | 26.6 |
| 47.1 to 49.7 | 1.8 | 8.9 | 21.4 | 40.5 | 57.3 | 26.4 |
| 49.7 to 52.4 | 2.1 | 9.3 | 24.8 | 44.7 | 66.1 | 30.1 |
| 52.4 to 55.0 | 2.0 | 7.9 | 20.3 | 36.4 | 54.2 | 24.3 |
| 55.0 to 57.6 | 1.1 | 4.9 | 13.2 | 23.0 | 34.7 | 15.4 |
| 57.6 to 60.2 | 0.8 | 3.9 | 10.1 | 18.2 | 26.7 | 12.2 |
| 60.2 to 62.8 | 0.4 | 2.2 | 6.2 | 10.3 | 16.5 | 7.4 |
| 62.8 to 65.4 | 0.3 | 1.8 | 4.6 | 7.6 | 11.3 | 5.0 |
| 65.4 to 68.1 | 0.2 | 1.2 | 3.5 | 6.3 | 9.3 | 4.3 |
| 68.1 to 70.7 | 0.2 | 1.5 | 4.3 | 6.8 | 11.1 | 4.7 |
| 70.7 to 73.3 | 0.2 | 1.4 | 3.8 | 6.6 | 9.1 | 4.1 |
| 73.3 to 75.9 | 0.2 | 1.2 | 3.1 | 5.5 | 8.5 | 3.6 |
| 75.9 to 78.5 | 0.2 | 1.1 | 2.5 | 4.7 | 7.9 | 3.2 |
| 78.5 to 81.2 | 0.2 | 1.4 | 3.9 | 7.6 | 11.0 | 4.8 |
| 81.2 to 83.8 | 0.2 | 1.2 | 3.1 | 6.0 | 9.8 | 3.9 |
| 83.8 to 86.4 | 0.1 | 0.9 | 2.8 | 4.9 | 6.3 | 2.9 |
| 86.4 to 89.0 | 0.2 | 1.5 | 4.0 | 7.4 | 10.5 | 4.6 |
| 89.0 to 91.6 | 0.2 | 1.8 | 5.0 | 8.5 | 13.6 | 5.5 |
| 91.6 to 94.2 | 0.1 | 1.3 | 3.6 | 6.2 | 9.8 | 4.0 |
| 94.2 to 96.9 | 0.1 | 1.3 | 3.0 | 5.9 | 9.1 | 3.6 |
| 96.9 to 99.5 | 0.3 | 2.1 | 5.7 | 9.5 | 14.6 | 5.9 |
| 99.5 to 102.1 | 0.1 | 1.1 | 2.2 | 4.4 | 6.0 | 2.5 |
| 102.1 to 104.7 | 0.2 | 1.3 | 3.4 | 6.2 | 8.6 | 3.5 |
| 104.7 to 107.3 | 0.1 | 0.9 | 2.2 | 4.1 | 6.1 | 2.4 |
| 107.3 to 109.9 | 0.1 | 0.6 | 1.4 | 3.0 | 4.5 | 1.7 |
| 109.9 to 112.6 | 0.2 | 0.9 | 2.3 | 4.6 | 7.2 | 2.7 |
| 112.6 to 115.2 | 0.4 | 1.6 | 4.2 | 6.6 | 11.3 | 4.3 |
| 115.2 to 117.8 | 0.4 | 1.8 | 4.5 | 8.0 | 13.0 | 4.9 |
| 117.8 to 120.4 | 0.8 | 2.9 | 7.4 | 13.8 | 20.0 | 8.0 |
| 120.4 to 123.0 | 0.2 | 0.9 | 2.4 | 4.1 | 6.2 | 2.5 |
| 123.0 to 125.7 | 0.4 | 1.7 | 4.1 | 7.5 | 11.4 | 4.5 |
| 125.7 to 128.3 | 0.0 | 0.0 | 0.2 | 0.1 | 0.3 | 0.1 |

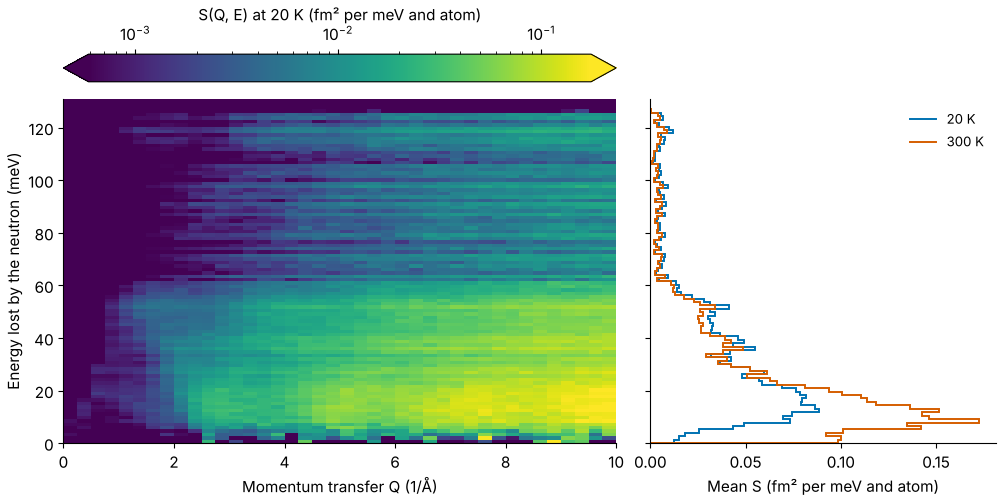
The coherent one-phonon scattering by a powder of S2585 at 20 K (left, on a logarithmic scale), and its mean over Q from 2 to 10 1/Å at two temperatures (right). The speckle comes from sampling 100 vectors in each shell of Q.

These are the peaks of the mean spectrum at 20 K. A peak is a bin, 1.31 meV wide, that stands over three combined standard errors above the dip between it and any higher one. The search starts after the first bin that lies wholly above 0.1 THz, and at most the ten highest are listed.

| Energy (meV) | THz | S (fm² per meV and atom) | Standard error of S over ten batches of directions |
| --- | --- | --- | --- |
| 12.4 | 3.01 | 0.0887 | ±0.0015 |
| 26.8 | 6.49 | 0.0597 | ±0.0013 |
| 32.1 | 7.75 | 0.0421 | ±0.0009 |
| 36.0 | 8.70 | 0.0550 | ±0.0008 |
| 38.6 | 9.34 | 0.0489 | ±0.0008 |
| 49.1 | 11.87 | 0.0337 | ±0.0005 |
| 51.7 | 12.50 | 0.0413 | ±0.0005 |
| 63.5 | 15.35 | 0.0094 | ±0.0003 |
| 97.5 | 23.58 | 0.0092 | ±0.0002 |
| 118.5 | 28.64 | 0.0121 | ±0.0002 |

### Limits

The bars cover the sampling alone. Incoherent scattering, absorption, scattering by several phonons and the modes' widths are left out, as is which Q and E an instrument can reach. No separate long-range electric term is added to the phonons, so the splitting of longitudinal from transverse optical modes is missing at Γ and rough near it. The potential has no spins, and magnetic scattering is left out.

## Powder patterns and thermal motion of polymorph S2585

DFT here is VASP in r²SCAN+rVV10.

The phonons here are calculated in the learned interatomic potential that was used for the structure search.

A powder pattern is how a laboratory would recognise the phase. The lines' places follow from the cell by Bragg's law, λ = 2d sin θ, and their strengths from the structure factor F = Σ f·exp(−2π² g·U·g)·exp(2πi g·r), summed over the atoms. Here g is the reciprocal vector of length 1/d, r an atom's place, U its tensor of mean square displacements, and f its scattering strength. For X-rays f starts at the atomic number and falls with sin θ/λ, and for neutrons it's a fixed length, which doesn't grow with the atomic number. Both come from standard tables for neutral, natural atoms. The wavelength is set to λ = 1.5406 Å (copper Kα₁) throughout.

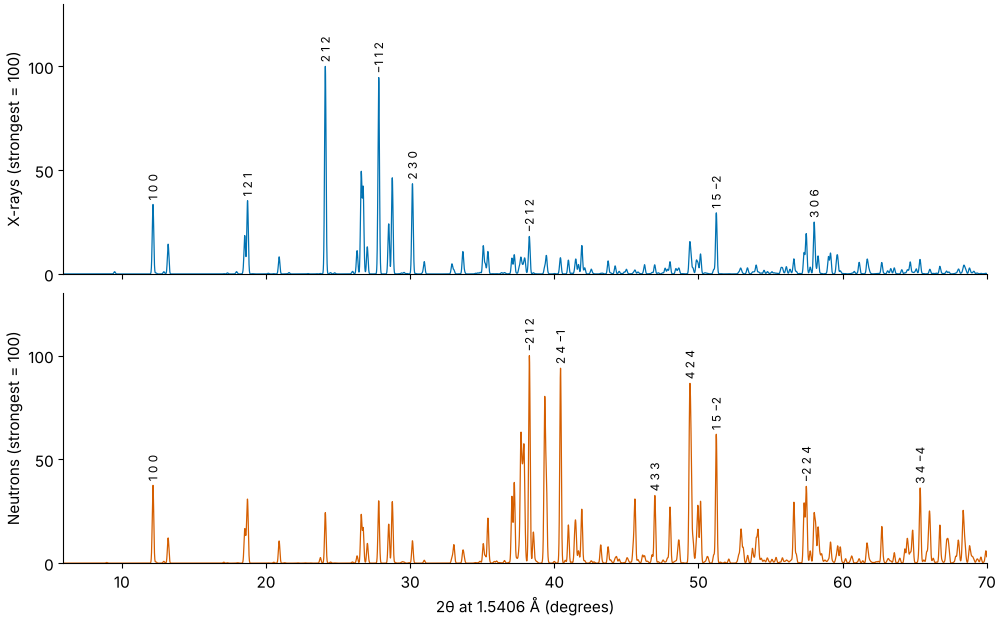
The calculated powder pattern of S2585, for X-rays (top) and neutrons (bottom). Lines are given a full width of 0.12°, and some strong peaks are labelled, in the conventional cell of S2585, by the reflection that adds the most at their top.

### Polymorph S2585

DFT's static cell, in P-1, has a = 8.212, b = 10.108 and c = 10.366 Å, with α = 81.9°, β = 71.6° and γ = 67.1°. The thermal strain comes from the learned potential's phonons in twelve strained cells. To first order it is the elastic compliance times Σ E·γ/V, where E is a mode's energy with its zero-point part, γ its Grüneisen tensor and V the volume. At 300 K that gives 0.47%, 0.09% and 0.43% along a, b and c. The cell then has a = 8.251, b = 10.117 and c = 10.411 Å, with α = 81.7°, β = 71.5° and γ = 66.9°, which is 0.8% larger in volume. The fractional coordinates are left as DFT's.

#### Thermal motion

An atom of mass m has U = Σ E·e·e*/(m·ω²), averaged over the mesh's wave vectors and summed over the branches, where E is a mode's energy with its zero-point part and e the atom's part of its eigenvector. These come from the learned potential's harmonic phonons, on a mesh of 8×6×6. A finite mesh misses a little of the longest waves' motion. At 300 K the distinct sites have the following, in Å², with B = 8π²U for the mean.

| Element and Wyckoff letter | x | y | z | Least U | Middle | Greatest | Mean U | B |
| --- | --- | --- | --- | --- | --- | --- | --- | --- |
| O i | 0.1181 | 0.9184 | 0.1131 | 0.0063 | 0.0092 | 0.0164 | 0.0106 | 0.84 |
| O i | 0.8948 | 0.4215 | 0.2003 | 0.0070 | 0.0089 | 0.0208 | 0.0122 | 0.97 |
| O i | 0.1751 | 0.1115 | 0.2430 | 0.0063 | 0.0098 | 0.0130 | 0.0097 | 0.77 |
| O i | 0.8250 | 0.2159 | 0.0936 | 0.0081 | 0.0121 | 0.0175 | 0.0126 | 0.99 |
| O i | 0.4394 | 0.6378 | 0.0169 | 0.0058 | 0.0064 | 0.0095 | 0.0072 | 0.57 |
| O i | 0.5657 | 0.6969 | 0.3150 | 0.0049 | 0.0064 | 0.0096 | 0.0070 | 0.55 |
| O i | 0.3272 | 0.3130 | 0.2087 | 0.0044 | 0.0116 | 0.0147 | 0.0102 | 0.81 |
| O i | 0.6097 | 0.0654 | 0.1467 | 0.0053 | 0.0091 | 0.0135 | 0.0093 | 0.73 |
| O i | 0.1715 | 0.8682 | 0.3740 | 0.0080 | 0.0095 | 0.0143 | 0.0106 | 0.84 |
| O i | 0.8345 | 0.4507 | 0.9437 | 0.0069 | 0.0098 | 0.0197 | 0.0121 | 0.96 |
| O i | 0.8336 | 0.7553 | 0.0271 | 0.0054 | 0.0131 | 0.0269 | 0.0151 | 1.19 |
| O i | 0.1734 | 0.6034 | 0.3063 | 0.0053 | 0.0130 | 0.0172 | 0.0118 | 0.93 |
| O i | 0.5420 | 0.4695 | 0.2386 | 0.0059 | 0.0103 | 0.0133 | 0.0098 | 0.77 |
| O i | 0.4567 | 0.8683 | 0.0886 | 0.0069 | 0.0117 | 0.0144 | 0.0110 | 0.87 |
| O i | 0.1181 | 0.2403 | 0.4559 | 0.0057 | 0.0098 | 0.0170 | 0.0108 | 0.86 |
| O i | 0.1571 | 0.4442 | 0.5863 | 0.0065 | 0.0120 | 0.0150 | 0.0112 | 0.88 |
| O i | 0.4336 | 0.9660 | 0.3607 | 0.0048 | 0.0060 | 0.0099 | 0.0069 | 0.54 |
| O i | 0.3455 | 0.6261 | 0.5353 | 0.0050 | 0.0108 | 0.0223 | 0.0127 | 1.00 |
| O i | 0.1597 | 0.1879 | 0.7129 | 0.0075 | 0.0108 | 0.0149 | 0.0111 | 0.88 |
| O i | 0.8400 | 0.0784 | 0.3698 | 0.0055 | 0.0147 | 0.0188 | 0.0130 | 1.02 |
| O i | 0.5317 | 0.7970 | 0.5810 | 0.0059 | 0.0111 | 0.0121 | 0.0097 | 0.77 |
| V i | 0.3365 | 0.8346 | 0.0014 | 0.0039 | 0.0052 | 0.0080 | 0.0057 | 0.45 |
| V i | 0.6880 | 0.4979 | 0.3340 | 0.0040 | 0.0059 | 0.0075 | 0.0058 | 0.46 |
| V i | 0.0707 | 0.9949 | 0.2743 | 0.0044 | 0.0060 | 0.0073 | 0.0059 | 0.47 |
| V i | 0.9335 | 0.3306 | 0.0530 | 0.0051 | 0.0063 | 0.0078 | 0.0064 | 0.51 |
| V i | 0.3302 | 0.1678 | 0.3194 | 0.0039 | 0.0060 | 0.0074 | 0.0058 | 0.46 |
| V i | 0.0651 | 0.3200 | 0.6090 | 0.0049 | 0.0059 | 0.0075 | 0.0061 | 0.48 |
| Nb i | 0.3620 | 0.4939 | 0.1600 | 0.0047 | 0.0049 | 0.0062 | 0.0052 | 0.41 |
| Nb i | 0.3677 | 0.8137 | 0.4914 | 0.0041 | 0.0047 | 0.0056 | 0.0048 | 0.38 |
| Sn i | 0.6418 | 0.8532 | 0.1911 | 0.0045 | 0.0046 | 0.0077 | 0.0056 | 0.44 |

| T (K) | Mean U of O | Mean U of V | Mean U of Nb | Mean U of Sn |
| --- | --- | --- | --- | --- |
| 0 | 0.0038 | 0.0015 | 0.0011 | 0.0011 |
| 100 | 0.0051 | 0.0025 | 0.0020 | 0.0021 |
| 200 | 0.0077 | 0.0042 | 0.0035 | 0.0038 |
| 300 | 0.0107 | 0.0060 | 0.0050 | 0.0056 |
| 400 | 0.0138 | 0.0078 | 0.0066 | 0.0074 |
| 600 | 0.0203 | 0.0115 | 0.0098 | 0.0111 |
| 900 | 0.0301 | 0.0172 | 0.0147 | 0.0166 |

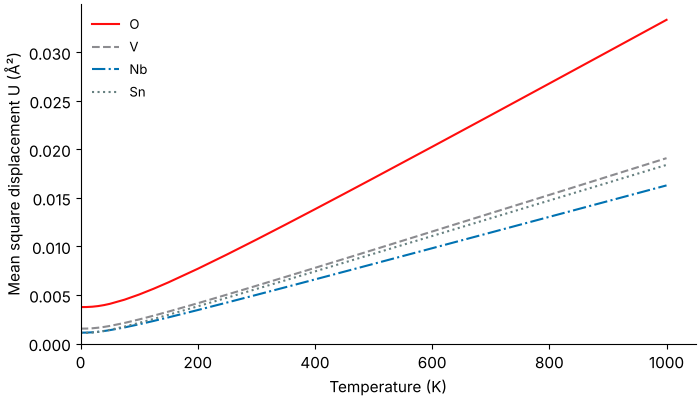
The harmonic mean square displacement along one direction in S2585, averaged over directions and over each element's atoms. What remains at 0 K is zero-point motion.

#### The strongest X-ray line, worked through

For 2 1 2, d = 3.6875 Å, so 2θ = 24.12° and sin θ/λ = 0.1356 per Å. Each element's sum is over its atoms in the calculated cell of 60, and holds their phases and thermal factors.

| Element | f (electrons) | Sum, real part | Imaginary part |
| --- | --- | --- | --- |
| O | 6.71 | −3.475 | 0.000 |
| V | 19.16 | −8.242 | 0.000 |
| Nb | 35.67 | −3.871 | 0.000 |
| Sn | 44.19 | −1.964 | 0.000 |

Adding f times each sum gives |F| = 406.1 electrons. The line's strength is |F|² times the number of equivalent reflections, 2, times the Lorentz and polarisation factor (1 + cos²2θ)/(sin²θ·cos θ) = 43.0. Neutrons have the same form without the factor 1 + cos²2θ.

#### Lines

From 2θ = 3.1° to 70°, 217 distinct reflections reach 1% of the strongest for X-rays or for neutrons. These are the 150 strongest. Reflections that overlap are listed apart.

| h k l | d (Å) | 2θ (°) | Equivalents | X-ray F (electrons) | X-ray strength (strongest = 100) | Neutron F (fm) | Neutron strength (strongest = 100) |
| --- | --- | --- | --- | --- | --- | --- | --- |
| 1 0 0 | 7.2716 | 12.16 | 2 | 116.4 | 33.5 | 35.9 | 40.8 |
| 0 1 −1 | 6.6954 | 13.21 | 2 | 82.8 | 14.3 | 22.2 | 13.2 |
| 1 1 2 | 4.7855 | 18.53 | 2 | 131.8 | 18.2 | 35.2 | 17.1 |
| 1 −1 1 | 4.7572 | 18.64 | 2 | 22.2 | 0.5 | 25.2 | 8.7 |
| 1 2 1 | 4.7358 | 18.72 | 2 | 185.2 | 35.2 | 47.9 | 31.1 |
| 0 2 1 | 4.2446 | 20.91 | 2 | 100.5 | 8.2 | 32.6 | 11.6 |
| 2 2 1 | 3.7399 | 23.77 | 2 | 19.0 | 0.2 | 18.5 | 2.9 |
| 2 1 2 | 3.6875 | 24.12 | 2 | 406.1 | 100.0 | 56.5 | 26.5 |
| 1 0 3 | 3.3833 | 26.32 | 2 | 148.1 | 11.1 | 23.4 | 3.8 |
| 0 2 −2 | 3.3477 | 26.61 | 2 | 312.5 | 48.1 | 60.4 | 25.0 |
| 1 3 0 | 3.3311 | 26.74 | 2 | 288.9 | 40.7 | 50.9 | 17.6 |
| 2 1 −1 | 3.2966 | 27.03 | 2 | 164.5 | 12.9 | 36.4 | 8.8 |
| −1 1 2 | 3.2044 | 27.82 | 2 | 459.4 | 94.7 | 72.0 | 32.7 |
| 1 2 −2 | 3.1280 | 28.51 | 2 | 237.7 | 24.0 | 58.2 | 20.4 |
| 2 −1 1 | 3.1025 | 28.75 | 2 | 241.7 | 24.4 | 47.3 | 13.3 |
| 0 3 0 | 3.1008 | 28.77 | 2 | 231.7 | 22.4 | 57.3 | 19.4 |
| 2 3 0 | 2.9609 | 30.16 | 2 | 248.3 | 23.3 | 31.1 | 5.2 |
| 1 −2 2 | 2.9607 | 30.16 | 2 | 231.2 | 20.2 | 34.7 | 6.5 |
| 2 0 3 | 2.8843 | 30.98 | 2 | 125.9 | 5.6 | 16.9 | 1.5 |
| 1 0 −3 | 2.7202 | 32.90 | 2 | 116.8 | 4.3 | 23.0 | 2.4 |
| 3 2 1 | 2.7094 | 33.04 | 2 | 76.4 | 1.8 | 45.2 | 9.3 |
| 3 1 2 | 2.6608 | 33.66 | 2 | 189.2 | 10.7 | 35.9 | 5.7 |
| 2 2 −2 | 2.5565 | 35.07 | 2 | 222.6 | 13.5 | 49.8 | 10.1 |
| 1 3 3 | 2.5470 | 35.21 | 2 | 107.5 | 3.1 | 12.8 | 0.7 |
| 2 3 3 | 2.5466 | 35.21 | 2 | 79.4 | 1.7 | 27.8 | 3.1 |
| 1 −3 0 | 2.5341 | 35.39 | 2 | 200.2 | 10.7 | 75.5 | 22.9 |
| 3 0 0 | 2.4239 | 37.06 | 2 | 177.1 | 7.6 | 97.1 | 34.8 |
| 1 2 4 | 2.4137 | 37.22 | 2 | 196.5 | 9.2 | 107.1 | 42.0 |
| 2 2 4 | 2.3927 | 37.56 | 2 | 113.3 | 3.0 | 43.4 | 6.8 |
| 1 −1 4 | 2.3859 | 37.67 | 2 | 137.0 | 4.4 | 84.0 | 25.3 |
| 3 3 0 | 2.3848 | 37.69 | 2 | 119.8 | 3.3 | 104.7 | 39.2 |
| 2 −2 2 | 2.3786 | 37.79 | 2 | 121.1 | 3.4 | 103.7 | 38.3 |
| 0 1 −4 | 2.3724 | 37.89 | 2 | 134.5 | 4.2 | 123.4 | 54.0 |
| 2 4 2 | 2.3679 | 37.97 | 2 | 158.3 | 5.7 | 51.0 | 9.2 |
| −2 1 2 | 2.3506 | 38.26 | 2 | 240.9 | 13.1 | 139.5 | 67.8 |
| 1 4 2 | 2.3487 | 38.29 | 2 | 154.3 | 5.3 | 114.7 | 45.8 |
| 3 1 −1 | 2.3337 | 38.55 | 2 | 45.8 | 0.5 | 66.7 | 15.3 |
| −2 2 1 | 2.2893 | 39.33 | 2 | 60.2 | 0.8 | 28.6 | 2.7 |
| 3 0 3 | 2.2889 | 39.33 | 2 | 106.7 | 2.4 | 156.3 | 80.9 |
| 0 3 3 | 2.2826 | 39.45 | 2 | 169.9 | 6.1 | 104.4 | 35.9 |
| 3 3 3 | 2.2817 | 39.46 | 2 | 114.5 | 2.8 | 47.5 | 7.4 |
| 2 4 −1 | 2.2292 | 40.43 | 2 | 174.6 | 6.1 | 178.1 | 100.0 |
| 0 2 4 | 2.2008 | 40.98 | 2 | 185.6 | 6.7 | 80.6 | 20.0 |
| 1 3 −3 | 2.1782 | 41.42 | 2 | 88.5 | 1.5 | 65.1 | 12.8 |
| 2 −1 4 | 2.1745 | 41.49 | 2 | 186.2 | 6.5 | 72.7 | 15.9 |
| 3 4 2 | 2.1655 | 41.67 | 2 | 156.2 | 4.5 | 45.3 | 6.1 |
| 3 2 4 | 2.1541 | 41.91 | 2 | 254.1 | 11.9 | 96.6 | 27.6 |
| 1 1 −4 | 2.1441 | 42.11 | 2 | 126.8 | 2.9 | 20.5 | 1.2 |
| 1 −3 3 | 2.0916 | 43.22 | 2 | 41.6 | 0.3 | 58.4 | 9.5 |
| 1 1 5 | 2.0683 | 43.73 | 2 | 194.1 | 6.3 | 55.9 | 8.6 |
| 4 2 1 | 2.0464 | 44.22 | 2 | 135.2 | 3.0 | 8.5 | 0.2 |
| 2 1 5 | 2.0423 | 44.32 | 2 | 5.0 | 0.0 | 34.2 | 3.1 |
| 1 −4 1 | 1.9928 | 45.48 | 2 | 57.9 | 0.5 | 58.2 | 8.7 |
| 1 5 1 | 1.9881 | 45.59 | 2 | 102.5 | 1.6 | 110.9 | 31.4 |
| 2 3 −3 | 1.9664 | 46.12 | 2 | 25.2 | 0.1 | 40.0 | 4.0 |
| 3 4 −1 | 1.9610 | 46.26 | 2 | 172.0 | 4.3 | 37.9 | 3.6 |
| 0 1 5 | 1.9404 | 46.78 | 2 | 60.7 | 0.5 | 41.3 | 4.2 |
| −1 3 3 | 1.9334 | 46.96 | 2 | 164.4 | 3.8 | 79.2 | 15.2 |
| 4 3 3 | 1.9325 | 46.98 | 2 | 65.8 | 0.6 | 92.2 | 20.6 |
| 4 3 0 | 1.9055 | 47.69 | 2 | 141.5 | 2.7 | 15.1 | 0.5 |
| 3 −2 2 | 1.8992 | 47.86 | 2 | 126.5 | 2.2 | 32.2 | 2.4 |
| −1 2 4 | 1.8929 | 48.03 | 2 | 165.9 | 3.7 | 109.5 | 28.0 |
| 3 −1 4 | 1.8728 | 48.57 | 2 | 100.0 | 1.3 | 50.2 | 5.8 |
| 4 4 2 | 1.8700 | 48.65 | 2 | 133.3 | 2.3 | 65.8 | 9.9 |
| 4 2 4 | 1.8437 | 49.39 | 2 | 308.5 | 12.1 | 187.6 | 78.4 |
| 2 1 −4 | 1.8406 | 49.48 | 2 | 240.5 | 7.3 | 154.3 | 52.8 |
| 0 5 1 | 1.8358 | 49.62 | 2 | 147.8 | 2.7 | 74.3 | 12.2 |
| 4 0 3 | 1.8277 | 49.85 | 2 | 221.6 | 6.1 | 66.4 | 9.7 |
| −1 4 2 | 1.8240 | 49.96 | 2 | 199.1 | 4.9 | 115.4 | 29.1 |
| 4 0 0 | 1.8179 | 50.14 | 2 | 273.6 | 9.2 | 119.9 | 31.2 |
| 0 2 −5 | 1.8029 | 50.59 | 2 | 32.8 | 0.1 | 34.4 | 2.5 |
| 4 1 −1 | 1.7874 | 51.06 | 2 | 131.9 | 2.0 | 44.3 | 4.1 |
| 1 5 −2 | 1.7816 | 51.23 | 2 | 446.4 | 23.2 | 171.4 | 61.6 |
| −3 2 1 | 1.7812 | 51.25 | 2 | 231.2 | 6.2 | 51.7 | 5.6 |
| 2 5 −2 | 1.7328 | 52.79 | 2 | 78.4 | 0.7 | 43.9 | 3.8 |
| 3 0 −3 | 1.7297 | 52.89 | 2 | 106.9 | 1.2 | 38.3 | 2.9 |
| 0 5 −2 | 1.7281 | 52.94 | 2 | 123.1 | 1.6 | 70.0 | 9.7 |
| −1 1 5 | 1.7270 | 52.98 | 2 | 37.6 | 0.2 | 60.2 | 7.2 |
| 4 −1 1 | 1.7232 | 53.11 | 2 | 4.9 | 0.0 | 60.9 | 7.3 |
| 1 0 6 | 1.7137 | 53.42 | 2 | 86.0 | 0.8 | 36.5 | 2.6 |
| 3 3 −3 | 1.7043 | 53.74 | 2 | 39.6 | 0.2 | 60.1 | 7.0 |
| 2 −2 5 | 1.6967 | 54.00 | 2 | 200.6 | 4.2 | 79.1 | 12.0 |
| 4 5 1 | 1.6932 | 54.12 | 2 | 44.0 | 0.2 | 88.3 | 14.9 |
| 2 0 6 | 1.6917 | 54.18 | 2 | 90.7 | 0.8 | 43.1 | 3.5 |
| 1 4 −4 | 1.6576 | 55.38 | 2 | 36.6 | 0.1 | 35.6 | 2.3 |
| 4 2 −2 | 1.6483 | 55.72 | 2 | 166.3 | 2.7 | 0.1 | 0.0 |
| 0 0 6 | 1.6454 | 55.83 | 2 | 159.2 | 2.4 | 8.1 | 0.1 |
| 3 −3 0 | 1.6382 | 56.10 | 2 | 176.4 | 2.9 | 25.7 | 1.2 |
| 2 3 6 | 1.6243 | 56.62 | 2 | 266.6 | 6.6 | 129.5 | 29.9 |
| −2 3 3 | 1.6202 | 56.78 | 2 | 97.4 | 0.9 | 49.6 | 4.4 |
| 1 −4 4 | 1.6060 | 57.32 | 2 | 332.9 | 10.0 | 132.3 | 30.6 |
| 3 6 0 | 1.6024 | 57.46 | 2 | 314.5 | 8.9 | 86.9 | 13.2 |
| −2 2 4 | 1.6022 | 57.47 | 2 | 306.4 | 8.4 | 97.8 | 16.7 |
| 5 1 2 | 1.6010 | 57.52 | 2 | 184.3 | 3.0 | 87.4 | 13.3 |
| 3 3 6 | 1.5952 | 57.75 | 2 | 192.2 | 3.3 | 59.9 | 6.2 |
| 2 6 3 | 1.5887 | 58.01 | 2 | 172.3 | 2.6 | 53.8 | 5.0 |
| 3 0 6 | 1.5887 | 58.01 | 2 | 312.2 | 8.6 | 83.4 | 11.9 |
| 5 4 2 | 1.5880 | 58.03 | 2 | 295.3 | 7.7 | 60.9 | 6.4 |
| 4 −1 4 | 1.5879 | 58.04 | 2 | 273.9 | 6.6 | 31.2 | 1.7 |
| 3 −3 3 | 1.5857 | 58.13 | 2 | 187.7 | 3.1 | 103.3 | 18.3 |
| 4 5 4 | 1.5816 | 58.29 | 2 | 306.9 | 8.2 | 88.4 | 13.3 |
| 4 4 5 | 1.5812 | 58.31 | 2 | 66.7 | 0.4 | 54.9 | 5.1 |
| 3 6 3 | 1.5786 | 58.41 | 2 | 61.4 | 0.3 | 51.1 | 4.4 |
| 1 3 6 | 1.5755 | 58.54 | 2 | 44.2 | 0.2 | 52.2 | 4.6 |
| 2 4 −4 | 1.5640 | 59.01 | 2 | 308.9 | 8.1 | 30.4 | 1.5 |
| 5 2 4 | 1.5605 | 59.16 | 2 | 176.1 | 2.6 | 16.9 | 0.5 |
| 3 1 −4 | 1.5605 | 59.16 | 2 | 292.6 | 7.2 | 78.5 | 10.3 |
| 0 6 0 | 1.5504 | 59.58 | 2 | 258.5 | 5.5 | 13.9 | 0.3 |
| −2 4 2 | 1.5486 | 59.66 | 2 | 280.6 | 6.5 | 72.6 | 8.7 |
| 2 2 −5 | 1.5445 | 59.83 | 2 | 126.5 | 1.3 | 70.4 | 8.1 |
| 1 6 3 | 1.5268 | 60.60 | 2 | 31.1 | 0.1 | 39.9 | 2.6 |
| 1 0 −6 | 1.5144 | 61.15 | 2 | 254.7 | 5.1 | 29.6 | 1.4 |
| −2 1 5 | 1.5029 | 61.67 | 2 | 132.4 | 1.3 | 63.1 | 6.2 |
| 0 5 4 | 1.5020 | 61.71 | 2 | 267.9 | 5.5 | 51.8 | 4.2 |
| 4 6 3 | 1.5004 | 61.78 | 2 | 119.1 | 1.1 | 43.6 | 3.0 |
| 5 5 1 | 1.4802 | 62.72 | 2 | 204.3 | 3.1 | 104.6 | 16.7 |
| 0 3 6 | 1.4672 | 63.34 | 2 | 187.1 | 2.5 | 25.7 | 1.0 |
| 4 3 −3 | 1.4622 | 63.58 | 2 | 201.0 | 2.9 | 60.1 | 5.4 |
| 5 0 0 | 1.4543 | 63.97 | 2 | 9.5 | 0.0 | 41.3 | 2.5 |
| −4 2 1 | 1.4473 | 64.31 | 2 | 77.8 | 0.4 | 70.2 | 7.3 |
| 3 2 7 | 1.4442 | 64.47 | 2 | 133.9 | 1.2 | 80.2 | 9.4 |
| 5 1 −1 | 1.4430 | 64.53 | 2 | 121.3 | 1.0 | 57.3 | 4.8 |
| 0 3 −6 | 1.4401 | 64.67 | 2 | 201.7 | 2.8 | 49.9 | 3.6 |
| 4 5 −2 | 1.4396 | 64.70 | 2 | 208.3 | 3.0 | 23.2 | 0.8 |
| 5 1 5 | 1.4364 | 64.86 | 2 | 101.5 | 0.7 | 105.2 | 16.1 |
| 2 −5 2 | 1.4315 | 65.11 | 2 | 186.1 | 2.4 | 10.6 | 0.2 |
| 5 4 −1 | 1.4270 | 65.34 | 2 | 51.4 | 0.2 | 40.8 | 2.4 |
| 2 7 2 | 1.4269 | 65.35 | 2 | 217.6 | 3.2 | 12.2 | 0.2 |
| 3 4 −4 | 1.4264 | 65.37 | 2 | 169.8 | 1.9 | 133.6 | 25.7 |
| 1 −1 7 | 1.4259 | 65.40 | 2 | 179.2 | 2.2 | 91.7 | 12.1 |
| −2 5 1 | 1.4176 | 65.83 | 2 | 22.4 | 0.0 | 61.5 | 5.4 |
| 0 6 3 | 1.4149 | 65.97 | 2 | 48.0 | 0.2 | 99.2 | 14.0 |
| 1 −6 0 | 1.4135 | 66.05 | 2 | 172.5 | 2.0 | 121.1 | 20.8 |
| 5 −1 1 | 1.4003 | 66.74 | 2 | 236.3 | 3.6 | 118.4 | 19.6 |
| 1 3 −6 | 1.3920 | 67.20 | 2 | 141.4 | 1.3 | 78.8 | 8.6 |
| 0 6 −3 | 1.3905 | 67.28 | 2 | 27.9 | 0.0 | 64.9 | 5.8 |
| 0 1 −7 | 1.3898 | 67.32 | 2 | 30.4 | 0.1 | 55.9 | 4.3 |
| 2 7 −1 | 1.3888 | 67.37 | 2 | 118.7 | 0.9 | 59.0 | 4.8 |
| 5 6 3 | 1.3803 | 67.85 | 2 | 81.7 | 0.4 | 50.3 | 3.5 |
| 1 7 2 | 1.3777 | 67.99 | 2 | 142.8 | 1.3 | 77.9 | 8.3 |
| 2 −3 6 | 1.3764 | 68.07 | 2 | 167.3 | 1.7 | 71.1 | 6.9 |
| 3 2 −5 | 1.3714 | 68.35 | 2 | 114.9 | 0.8 | 124.9 | 21.1 |
| −3 3 3 | 1.3708 | 68.38 | 2 | 92.4 | 0.5 | 50.0 | 3.4 |
| 5 2 −2 | 1.3706 | 68.39 | 2 | 172.9 | 1.8 | 46.3 | 2.9 |
| 4 7 2 | 1.3695 | 68.46 | 2 | 180.2 | 2.0 | 77.4 | 8.1 |
| −1 4 5 | 1.3684 | 68.52 | 2 | 44.1 | 0.1 | 50.3 | 3.4 |
| 4 −3 0 | 1.3636 | 68.79 | 2 | 178.5 | 1.9 | 72.3 | 7.0 |
| 4 −3 3 | 1.3621 | 68.88 | 2 | 32.1 | 0.1 | 42.1 | 2.4 |
| 2 0 −6 | 1.3601 | 68.99 | 2 | 77.4 | 0.4 | 46.0 | 2.8 |
| 3 −1 7 | 1.3441 | 69.93 | 2 | 71.0 | 0.3 | 65.8 | 5.7 |

### Limits

Texture, absorption, anomalous scattering and diffuse scattering are left out. The neutron pattern is the nuclei's alone, with no magnetic lines. No separate long-range electric term is added to the phonons, so the splitting of longitudinal from transverse optical modes is missing at Γ and rough near it.

## Local structure and the atoms' vibrations of polymorph S2585

The phonons here are calculated in the learned interatomic potential that was used for the structure search.

Total scattering and X-ray absorption fine structure see distances between atoms, blurred by vibration. Neighbours tend to move together, so the blur is less than their separate motions would give. For two atoms joined by the unit vector d, the mean square relative displacement is σ² = d·U₁·d + d·U₂·d − 2⟨(d·u₁)(d·u₂)⟩, where U is an atom's own mean square displacement and the last term is summed over all the phonons with their phases.

### Polymorph S2585

The phonons are the learned potential's, from a supercell of 3180 atoms and a mesh of 8×6×6 wave vectors. Distances are those of its static structure, with no thermal expansion.

#### Near contacts

Each row is a set of contacts that symmetry makes equal, in the first shell of its two elements. Two elements are listed if their shortest distance is within 1.25 times the larger of their nearest-neighbour distances. A shell ends at the widest gap in their distances that begins within 1.35 times the shortest. σ² is in Å². The last column is the share of the two atoms' separate motion at 300 K that their moving together removes.

| Pair | Length (Å) | In the primitive cell | σ² at 20 K | σ² at 100 K | σ² at 200 K | σ² at 300 K | σ² at 450 K | σ² at 600 K | Correlation |
| --- | --- | --- | --- | --- | --- | --- | --- | --- | --- |
| V–O | 1.644 | 2 | 0.0015 | 0.0015 | 0.0016 | 0.0016 | 0.0018 | 0.0020 | 89% |
| V–O | 1.650 | 2 | 0.0016 | 0.0016 | 0.0017 | 0.0018 | 0.0020 | 0.0024 | 89% |
| V–O | 1.653 | 2 | 0.0016 | 0.0016 | 0.0016 | 0.0017 | 0.0018 | 0.0021 | 88% |
| V–O | 1.654 | 2 | 0.0016 | 0.0016 | 0.0016 | 0.0017 | 0.0018 | 0.0021 | 88% |
| V–O | 1.662 | 2 | 0.0016 | 0.0016 | 0.0017 | 0.0018 | 0.0020 | 0.0023 | 87% |
| V–O | 1.681 | 2 | 0.0017 | 0.0017 | 0.0018 | 0.0019 | 0.0022 | 0.0025 | 86% |
| V–O | 1.694 | 2 | 0.0017 | 0.0017 | 0.0017 | 0.0018 | 0.0021 | 0.0024 | 88% |
| V–O | 1.701 | 2 | 0.0019 | 0.0019 | 0.0020 | 0.0022 | 0.0026 | 0.0031 | 77% |
| V–O | 1.726 | 2 | 0.0019 | 0.0019 | 0.0020 | 0.0022 | 0.0026 | 0.0031 | 79% |
| V–O | 1.729 | 2 | 0.0019 | 0.0019 | 0.0020 | 0.0022 | 0.0025 | 0.0030 | 81% |
| V–O | 1.731 | 2 | 0.0020 | 0.0020 | 0.0021 | 0.0022 | 0.0026 | 0.0031 | 84% |
| V–O | 1.748 | 2 | 0.0018 | 0.0018 | 0.0018 | 0.0020 | 0.0023 | 0.0027 | 84% |
| V–O | 1.761 | 2 | 0.0021 | 0.0021 | 0.0023 | 0.0025 | 0.0031 | 0.0038 | 76% |
| V–O | 1.767 | 2 | 0.0019 | 0.0019 | 0.0020 | 0.0022 | 0.0027 | 0.0032 | 79% |
| V–O | 1.770 | 2 | 0.0022 | 0.0022 | 0.0024 | 0.0027 | 0.0033 | 0.0040 | 80% |
| V–O | 1.790 | 2 | 0.0020 | 0.0020 | 0.0021 | 0.0024 | 0.0029 | 0.0034 | 79% |
| V–O | 1.798 | 2 | 0.0022 | 0.0022 | 0.0024 | 0.0027 | 0.0033 | 0.0040 | 79% |
| V–O | 1.835 | 2 | 0.0023 | 0.0023 | 0.0025 | 0.0028 | 0.0034 | 0.0041 | 75% |
| V–O | 1.840 | 2 | 0.0025 | 0.0025 | 0.0028 | 0.0032 | 0.0040 | 0.0049 | 76% |
| V–O | 1.848 | 2 | 0.0026 | 0.0028 | 0.0032 | 0.0038 | 0.0050 | 0.0063 | 63% |
| V–O | 1.912 | 2 | 0.0027 | 0.0027 | 0.0031 | 0.0036 | 0.0047 | 0.0058 | 63% |
| V–O | 1.937 | 2 | 0.0027 | 0.0028 | 0.0033 | 0.0040 | 0.0053 | 0.0067 | 68% |
| V–O | 1.937 | 2 | 0.0026 | 0.0027 | 0.0032 | 0.0038 | 0.0050 | 0.0063 | 69% |
| V–O | 1.947 | 2 | 0.0029 | 0.0031 | 0.0036 | 0.0043 | 0.0057 | 0.0072 | 54% |
| V–O | 1.996 | 2 | 0.0032 | 0.0033 | 0.0040 | 0.0049 | 0.0066 | 0.0084 | 63% |
| V–O | 2.036 | 2 | 0.0035 | 0.0037 | 0.0046 | 0.0059 | 0.0081 | 0.0104 | 57% |
| Nb–O | 1.787 | 2 | 0.0015 | 0.0016 | 0.0016 | 0.0017 | 0.0020 | 0.0023 | 85% |
| Nb–O | 1.799 | 2 | 0.0016 | 0.0016 | 0.0017 | 0.0018 | 0.0021 | 0.0025 | 85% |
| Nb–O | 1.871 | 2 | 0.0020 | 0.0020 | 0.0021 | 0.0024 | 0.0029 | 0.0035 | 77% |
| Nb–O | 1.889 | 2 | 0.0020 | 0.0020 | 0.0022 | 0.0025 | 0.0031 | 0.0038 | 76% |
| Nb–O | 1.971 | 2 | 0.0023 | 0.0024 | 0.0028 | 0.0033 | 0.0043 | 0.0054 | 66% |
| Nb–O | 1.977 | 2 | 0.0024 | 0.0025 | 0.0029 | 0.0034 | 0.0045 | 0.0056 | 65% |
| Nb–O | 1.998 | 2 | 0.0025 | 0.0026 | 0.0030 | 0.0036 | 0.0047 | 0.0059 | 60% |
| Nb–O | 2.024 | 2 | 0.0028 | 0.0030 | 0.0036 | 0.0045 | 0.0061 | 0.0077 | 58% |
| Nb–O | 2.107 | 2 | 0.0030 | 0.0033 | 0.0042 | 0.0054 | 0.0075 | 0.0096 | 59% |
| Nb–O | 2.125 | 2 | 0.0031 | 0.0032 | 0.0038 | 0.0047 | 0.0063 | 0.0080 | 57% |
| Nb–O | 2.207 | 2 | 0.0035 | 0.0038 | 0.0049 | 0.0063 | 0.0087 | 0.0112 | 44% |
| Nb–O | 2.233 | 2 | 0.0033 | 0.0037 | 0.0049 | 0.0064 | 0.0089 | 0.0116 | 54% |
| Sn–O | 1.957 | 2 | 0.0019 | 0.0019 | 0.0020 | 0.0023 | 0.0028 | 0.0034 | 78% |
| Sn–O | 2.034 | 2 | 0.0023 | 0.0023 | 0.0026 | 0.0030 | 0.0039 | 0.0049 | 70% |
| Sn–O | 2.041 | 2 | 0.0023 | 0.0024 | 0.0027 | 0.0032 | 0.0042 | 0.0052 | 79% |
| Sn–O | 2.053 | 2 | 0.0024 | 0.0025 | 0.0029 | 0.0035 | 0.0045 | 0.0057 | 67% |
| Sn–O | 2.092 | 2 | 0.0028 | 0.0029 | 0.0034 | 0.0042 | 0.0056 | 0.0072 | 61% |
| Sn–O | 2.100 | 2 | 0.0025 | 0.0027 | 0.0034 | 0.0043 | 0.0059 | 0.0075 | 70% |

Where a shell is narrow, a measurement sees its thermal σ² and the static variance of its lengths added together. By kind, and split at any gap of over 0.2 Å, these are:

| Pair | Contacts in the primitive cell | Mean length (Å) | Static variance (Å²) | Thermal σ² at 20 K (Å²) | At 300 K | Range of lengths (Å) | Range of σ² at 300 K |
| --- | --- | --- | --- | --- | --- | --- | --- |
| V–O | 52 | 1.786 | 0.0128 | 0.0022 | 0.0028 | 1.644 to 2.036 | 0.0016 to 0.0059 |
| Nb–O | 24 | 1.999 | 0.0201 | 0.0025 | 0.0038 | 1.787 to 2.233 | 0.0017 to 0.0064 |
| Sn–O | 12 | 2.046 | 0.0022 | 0.0024 | 0.0034 | 1.957 to 2.100 | 0.0023 to 0.0043 |

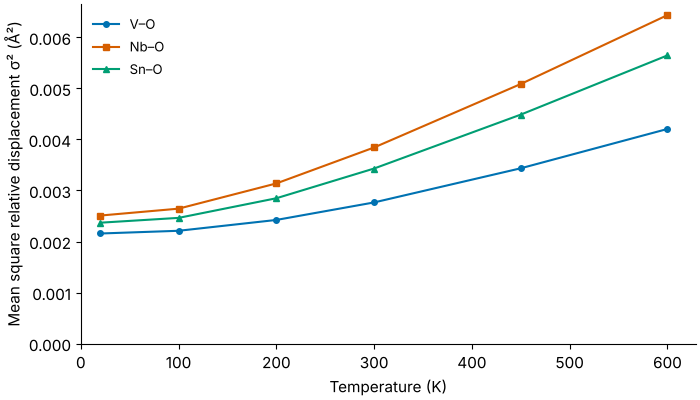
The mean σ² of each kind of near contact in S2585. A stiff bond has a small value that rises slowly.

#### Pair distribution

Every pair within 13.5 Å adds a Gaussian of variance σ² at its distance. With ρᵢⱼ(r) the pairs of two elements per Å and per atom, each counted from both of its atoms, ρ the atoms per Å³ and w an element's weight, G(r) = Σ wᵢ·wⱼ·ρᵢⱼ(r)/(⟨w⟩²·r) − 4πr·ρ. Here ρ = 1/12.648. For X-rays w is taken as the atomic number, and for neutrons it is the natural element's scattering length in pymatgen's table. That length is negative for V, whose pairs with the other elements give negative peaks. At 300 K, in 1/Å²:

| r (Å) | X-rays | neutrons |
| --- | --- | --- |
| 1.20 | −1.19 | −1.19 |
| 1.30 | −1.29 | −1.29 |
| 1.40 | −1.39 | −1.39 |
| 1.50 | −1.49 | −1.49 |
| 1.60 | −0.67 | −1.70 |
| 1.70 | 1.49 | −1.93 |
| 1.80 | 1.73 | −0.42 |
| 1.90 | 0.99 | −0.11 |
| 2.00 | 1.84 | 1.14 |
| 2.10 | 0.64 | 0.40 |
| 2.20 | −1.09 | −1.12 |
| 2.30 | −1.85 | −1.92 |
| 2.40 | −2.20 | −2.01 |
| 2.50 | −2.07 | −0.55 |
| 2.60 | −1.67 | 2.02 |
| 2.70 | −1.37 | 3.85 |
| 2.80 | −1.38 | 3.92 |
| 2.90 | −1.60 | 2.68 |
| 3.00 | −1.80 | 1.32 |
| 3.10 | −1.76 | 0.08 |
| 3.20 | −0.37 | −0.61 |
| 3.30 | 0.20 | −1.13 |
| 3.40 | 0.03 | −1.64 |
| 3.50 | 3.01 | −1.77 |
| 3.60 | 3.80 | −1.47 |
| 3.70 | 2.35 | −1.06 |
| 3.80 | 0.56 | −0.38 |
| 3.90 | 0.12 | 0.44 |
| 4.00 | 0.58 | 0.76 |
| 4.10 | 1.34 | 0.72 |
| 4.20 | 1.32 | 0.49 |
| 4.30 | 0.64 | −0.03 |
| 4.40 | 0.00 | −0.72 |
| 4.50 | −0.92 | −1.15 |
| 4.60 | −1.35 | −1.38 |
| 4.70 | −1.16 | −1.53 |
| 4.80 | −0.49 | −1.30 |
| 4.90 | 0.65 | −0.45 |
| 5.00 | 1.65 | 0.77 |
| 5.10 | 1.41 | 1.90 |
| 5.20 | 0.65 | 2.58 |
| 5.30 | 0.39 | 2.50 |
| 5.40 | −0.12 | 1.78 |
| 5.50 | −0.52 | 0.71 |
| 5.60 | −1.03 | 0.00 |
| 5.70 | −1.91 | −0.31 |
| 5.80 | −2.04 | −0.27 |
| 5.90 | −1.77 | −0.37 |
| 6.00 | −1.45 | −0.58 |
| 6.10 | −1.45 | −0.76 |
| 6.20 | −1.06 | −1.09 |
| 6.30 | −0.68 | −1.19 |
| 6.40 | 0.21 | −0.80 |
| 6.50 | 0.97 | −0.41 |
| 6.60 | 0.86 | −0.60 |
| 6.70 | 0.13 | −1.18 |
| 6.80 | −0.22 | −1.58 |
| 6.90 | −0.15 | −1.35 |
| 7.00 | 0.90 | −0.62 |
| 7.10 | 1.94 | 0.03 |
| 7.20 | 1.70 | 0.43 |
| 7.30 | 1.38 | 0.91 |
| 7.40 | 1.08 | 1.37 |
| 7.50 | 0.03 | 1.78 |
| 7.60 | −0.87 | 2.21 |
| 7.70 | −0.77 | 2.39 |
| 7.80 | −0.24 | 2.11 |
| 7.90 | 0.24 | 1.60 |
| 8.00 | 1.04 | 0.89 |

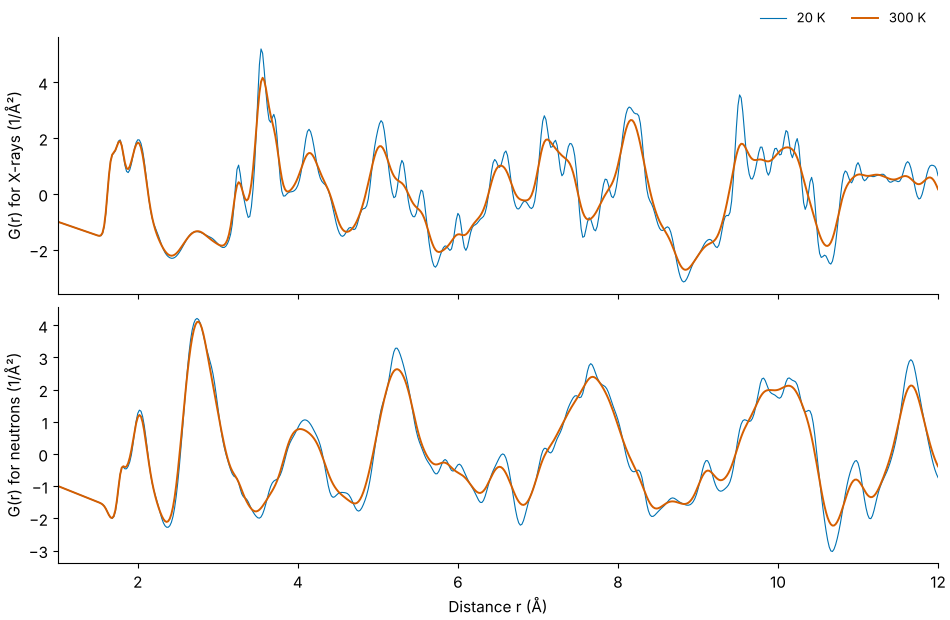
The reduced pair distribution function of S2585 at 20 and 300 K, weighted for X-rays and for neutrons. The peaks' widths come from harmonic vibration alone, with no instrument's blur.

#### Kinetic energies and isotopes

An atom's kinetic energy K is half of its share of every mode's energy, and its mean force constant is its mass times its mean square angular frequency. K exceeds the classical 3kT/2 by an amount that, when hot, goes as the force constant over the mass, so among one element's sites the stiffest draws the heavy isotopes most. Modes too soft to count elsewhere are given their classical energy here. For a nominal isotope one unit heavier than the element's mean mass m, whether or not it has one, ln β = (K/kT − 3/2)/(m + 1), to first order in the mass. For the first site below at 300 K that is (55.518/25.852 − 1.5)/(16.00 + 1) = 38.09×10⁻³. Between two phases at equilibrium the difference of their 1000 ln β is the vibrational part of the fractionation, per thousand. In the heaviest elements the nucleus's size matters more.

| Element | Atoms | Nearest neighbour (Å) | K at 20 K (meV) | K at 300 K | K at 600 K | Force constant (N/m) | 1000 ln β at 300 K | At 600 K |
| --- | --- | --- | --- | --- | --- | --- | --- | --- |
| O | 2 | 1.731 | 41.382 | 55.518 | 86.919 | 249 | 38.09 | 10.65 |
| O | 2 | 1.770 | 39.678 | 54.587 | 86.406 | 235 | 35.97 | 10.07 |
| O | 2 | 1.653 | 42.359 | 56.475 | 87.719 | 274 | 40.27 | 11.56 |
| O | 2 | 1.650 | 39.646 | 55.148 | 86.968 | 254 | 37.25 | 10.71 |
| O | 2 | 1.848 | 42.227 | 54.449 | 86.099 | 224 | 35.66 | 9.72 |
| O | 2 | 1.912 | 42.827 | 54.792 | 86.293 | 229 | 36.44 | 9.94 |
| O | 2 | 1.701 | 40.309 | 54.965 | 86.746 | 246 | 36.83 | 10.46 |
| O | 2 | 1.761 | 40.596 | 54.366 | 86.210 | 229 | 35.47 | 9.85 |
| O | 2 | 1.644 | 41.320 | 56.114 | 87.569 | 271 | 39.45 | 11.39 |
| O | 2 | 1.681 | 40.060 | 55.122 | 86.886 | 251 | 37.19 | 10.62 |
| O | 2 | 1.748 | 39.667 | 55.316 | 87.016 | 254 | 37.63 | 10.76 |
| O | 2 | 1.790 | 39.915 | 54.819 | 86.627 | 242 | 36.50 | 10.32 |
| O | 2 | 1.799 | 41.441 | 55.715 | 87.190 | 258 | 38.54 | 10.96 |
| O | 2 | 1.662 | 41.259 | 56.133 | 87.534 | 269 | 39.49 | 11.35 |
| O | 2 | 1.729 | 40.417 | 54.919 | 86.627 | 242 | 36.73 | 10.32 |
| O | 2 | 1.654 | 40.894 | 55.771 | 87.329 | 263 | 38.67 | 11.12 |
| O | 2 | 1.947 | 42.472 | 54.546 | 86.155 | 226 | 35.88 | 9.78 |
| O | 2 | 1.726 | 38.976 | 54.112 | 86.206 | 231 | 34.89 | 9.84 |
| O | 2 | 1.694 | 41.990 | 56.147 | 87.438 | 265 | 39.52 | 11.24 |
| O | 2 | 1.767 | 38.473 | 54.287 | 86.399 | 237 | 35.29 | 10.06 |
| O | 2 | 1.787 | 41.693 | 56.073 | 87.454 | 266 | 39.36 | 11.26 |
| V | 2 | 1.662 | 35.675 | 52.062 | 84.934 | 622 | 9.89 | 2.75 |
| V | 2 | 1.726 | 30.559 | 48.600 | 82.891 | 445 | 7.31 | 1.99 |
| V | 2 | 1.644 | 37.537 | 53.921 | 86.161 | 734 | 11.28 | 3.20 |
| V | 2 | 1.650 | 38.188 | 54.397 | 86.420 | 755 | 11.63 | 3.30 |
| V | 2 | 1.701 | 29.863 | 48.028 | 82.547 | 416 | 6.89 | 1.86 |
| V | 2 | 1.654 | 38.174 | 54.332 | 86.373 | 751 | 11.58 | 3.28 |
| Nb | 2 | 1.799 | 23.122 | 44.986 | 80.890 | 506 | 2.56 | 0.69 |
| Nb | 2 | 1.787 | 23.844 | 45.203 | 81.008 | 524 | 2.65 | 0.71 |
| Sn | 2 | 1.957 | 18.332 | 42.721 | 79.621 | 396 | 1.27 | 0.33 |

### Limits

The motion is harmonic, so the peaks are symmetric. These values have no error bar of their own. The potential has no spins, so magnetic order, its heat capacity and its coupling to the lattice are left out. No separate long-range electric term is added to the phonons, so the splitting of longitudinal from transverse optical modes is missing at Γ and rough near it. The list of V–O contacts stops at a gap after 2.036 Å. The next, at 2.210 Å, is still a close one, so the count doesn't give the coordination number.
